# Simulated properties of TaTi4NbVPS16Cl4, polymorph F3

The nominal charges in TaTi4NbVPS16Cl4 are Ta +5, Ti +4, Nb +5, V +5, P +5, S -2 and Cl -1. A structure search gave the polymorphs and their orderings their names. “The learned potential” is the interatomic potential of that search. Our DFT code, like VASP, is a plane-wave DFT code. These logs supplement a report on the compound, whose other calculations supply the inputs that aren't derived here.

F3-1, one ordering of polymorph F3, as relaxed in r²SCAN+rVV10 with no U, in fractional coordinates:
P1; a 10.120, b 11.208, c 11.220, α 75.2, β 70.2, γ 70.8
Ta 0.375 0.867 0.862
Ta 0.372 0.362 0.356
Ti 0.377 0.116 0.607
Ti 0.116 0.897 0.672
Ti 0.631 0.020 0.258
Ti 0.372 0.617 0.111
Ti 0.628 0.265 0.009
Ti 0.112 0.396 0.178
Ti 0.903 0.225 0.215
Ti 0.111 0.679 0.897
Nb 0.638 0.752 0.524
Nb 0.630 0.526 0.749
V 0.899 0.719 0.722
V 0.115 0.166 0.397
P 0.865 0.998 0.431
P 0.868 0.448 0.936
S 0.275 0.107 0.846
S 0.740 0.782 0.277
S 0.377 0.887 0.635
S 0.639 0.993 0.483
S 0.496 0.046 0.787
S 0.519 0.836 0.337
S 0.102 0.895 0.888
S 0.272 0.352 0.597
S 0.725 0.517 0.513
S 0.371 0.136 0.383
S 0.639 0.747 0.746
S 0.494 0.294 0.536
S 0.506 0.583 0.576
S 0.162 0.677 0.678
S 0.910 0.001 0.231
S 0.848 0.191 0.443
S 0.271 0.602 0.349
S 0.729 0.280 0.772
S 0.370 0.389 0.131
S 0.632 0.487 0.983
S 0.492 0.544 0.286
S 0.508 0.339 0.831
S 0.094 0.388 0.391
S 0.905 0.247 0.982
S 0.272 0.855 0.103
S 0.734 0.030 0.024
S 0.371 0.641 0.883
S 0.634 0.245 0.235
S 0.494 0.794 0.042
S 0.511 0.087 0.085
S 0.160 0.178 0.171
S 0.905 0.491 0.734
Cl 0.912 0.716 0.498
Cl 0.096 0.135 0.633
Cl 0.861 0.950 0.706
Cl 0.171 0.930 0.437
Cl 0.094 0.640 0.136
Cl 0.854 0.453 0.207
Cl 0.161 0.443 0.937
Cl 0.856 0.718 0.951
Ta has 8 S at 2.47–2.63 Å; Ti has 6 or 8 S/Cl at 2.32–2.70 Å; Nb has 8 S/Cl at 2.48–2.63 Å; V has 6 S/Cl at 2.40–2.52 Å; P has 3 S at 2.12–2.19 Å; S–S contacts of 2.02–2.05 Å; Ti–Ti contacts of 3.03 Å; Nb–Nb contacts of 3.08 Å.
By those neighbours, no two Ta share an anion; the Ti polyhedra share corners, edges and faces with one another and form sheets; the Nb polyhedra share faces with one another and form isolated groups; no two V share an anion; no two P share an anion. All the bonds between cations and anions together form sheets.

F3-28, an ordering of polymorph F3, as partly relaxed in r²SCAN+rVV10 with no U, in fractional coordinates:
P1; a 10.103, b 11.212, c 11.221, α 75.0, β 70.3, γ 70.8
Ta 0.627 0.258 0.021
Ta 0.371 0.366 0.362
Ti 0.377 0.108 0.616
Ti 0.638 0.761 0.512
Ti 0.117 0.896 0.673
Ti 0.107 0.176 0.394
Ti 0.372 0.624 0.104
Ti 0.107 0.402 0.176
Ti 0.630 0.512 0.759
Ti 0.113 0.679 0.894
Nb 0.377 0.862 0.857
Nb 0.631 0.030 0.252
V 0.898 0.714 0.718
V 0.897 0.230 0.213
P 0.867 0.993 0.433
P 0.870 0.442 0.938
S 0.279 0.105 0.849
S 0.739 0.784 0.274
S 0.377 0.889 0.627
S 0.640 0.990 0.485
S 0.499 0.043 0.787
S 0.519 0.837 0.333
S 0.098 0.894 0.889
S 0.270 0.350 0.601
S 0.730 0.528 0.522
S 0.370 0.141 0.384
S 0.639 0.739 0.736
S 0.494 0.293 0.540
S 0.508 0.589 0.585
S 0.163 0.677 0.675
S 0.906 0.006 0.231
S 0.848 0.189 0.445
S 0.269 0.605 0.347
S 0.727 0.277 0.775
S 0.368 0.390 0.137
S 0.632 0.490 0.980
S 0.491 0.547 0.285
S 0.505 0.335 0.837
S 0.095 0.391 0.393
S 0.901 0.240 0.986
S 0.278 0.856 0.100
S 0.726 0.023 0.015
S 0.372 0.634 0.885
S 0.634 0.254 0.240
S 0.498 0.793 0.038
S 0.505 0.083 0.080
S 0.159 0.184 0.173
S 0.906 0.485 0.738
Cl 0.916 0.717 0.493
Cl 0.095 0.135 0.636
Cl 0.861 0.946 0.705
Cl 0.167 0.939 0.433
Cl 0.093 0.643 0.135
Cl 0.852 0.458 0.214
Cl 0.161 0.442 0.939
Cl 0.858 0.712 0.947
Ta has 8 S at 2.47–2.62 Å; Ti has 6 or 8 S/Cl at 2.33–2.71 Å; Nb has 8 S at 2.49–2.64 Å; V has 6 S/Cl at 2.42–2.51 Å; P has 3 S at 2.10–2.19 Å; Ti–Ti contacts of 2.99–3.03 Å; S–S contacts of 2.03–2.05 Å.
By those neighbours, the Ta polyhedra share edges with one another and form isolated groups; the Ti polyhedra share corners, edges and faces with one another and form chains; no two Nb share an anion; no two V share an anion; no two P share an anion. All the bonds between cations and anions together form sheets.

A calculation below may use another cell or other axes, or relax the structure again.

## Magnetism of TaTi4NbVPS16Cl4, polymorph F3

These runs look for the magnetic ground state. They fix a Hubbard U, try several fillings of the open shells, and go on to compare spin orders where there are any to compare.

Starting structure, polymorph F3 (state F3-1), as r²SCAN+rVV10 relaxed it
atoms  volume (Å³ an atom)
56     19.922

Our DFT code, linear response in r²SCAN+U, polymorph F3, in a first state, with U in = Ti 4.0 eV, V 4.0 eV, cell repeated 1×1×1
Crystal: 56 atoms, lattice volume = 1115.632 Å³
Ti (atom 42 and its equivalents): n₀ = 2.6197, χ₀ = -0.4694 eV⁻¹, χ = -0.1606 eV⁻¹, U = 4.095 eV
Ti (atom 43 and its equivalents): n₀ = 2.4581, χ₀ = -0.3588 eV⁻¹, χ = -0.1486 eV⁻¹, U = 3.934 eV
Ti (atom 44 and its equivalents): n₀ = 2.5544, χ₀ = -0.6979 eV⁻¹, χ = -0.1682 eV⁻¹, U = 4.512 eV
Ti (atom 45 and its equivalents): n₀ = 2.5355, χ₀ = -0.7178 eV⁻¹, χ = -0.1679 eV⁻¹, U = 4.561 eV
Ti (atom 46 and its equivalents): n₀ = 2.5577, χ₀ = -0.6937 eV⁻¹, χ = -0.1682 eV⁻¹, U = 4.504 eV
Ti (atom 47 and its equivalents): n₀ = 2.4863, χ₀ = -0.3692 eV⁻¹, χ = -0.1507 eV⁻¹, U = 3.917 eV
Ti (atom 48 and its equivalents): n₀ = 2.4905, χ₀ = -0.4012 eV⁻¹, χ = -0.1514 eV⁻¹, U = 4.108 eV
Ti (atom 49 and its equivalents): n₀ = 2.4538, χ₀ = -0.3488 eV⁻¹, χ = -0.1476 eV⁻¹, U = 3.898 eV
V (atom 50 and its equivalents): n₀ = 3.6295, χ₀ = -0.1658 eV⁻¹, χ = -0.0963 eV⁻¹, U = 4.337 eV
V (atom 51 and its equivalents): n₀ = 3.6543, χ₀ = -0.2095 eV⁻¹, χ = -0.1060 eV⁻¹, U = 4.640 eV

Our DFT code, linear response in r²SCAN+U, polymorph F3, in the lowest state of the search below, with U in = Ti 4.19 eV, V 4.49 eV, cell repeated 1×1×1
Crystal: 56 atoms, lattice volume = 1115.632 Å³
Ti (atom 42 and its equivalents): n₀ = 2.6112, χ₀ = -0.4492 eV⁻¹, χ = -0.1600 eV⁻¹, U = 4.025 eV
Ti (atom 43 and its equivalents): n₀ = 2.4473, χ₀ = -0.3364 eV⁻¹, χ = -0.1470 eV⁻¹, U = 3.822 eV
Ti (atom 44 and its equivalents): n₀ = 2.5433, χ₀ = -0.6923 eV⁻¹, χ = -0.1679 eV⁻¹, U = 4.510 eV
Ti (atom 45 and its equivalents): n₀ = 2.6179, χ₀ = -0.4497 eV⁻¹, χ = -0.1599 eV⁻¹, U = 4.031 eV
Ti (atom 46 and its equivalents): n₀ = 2.5499, χ₀ = -0.6897 eV⁻¹, χ = -0.1680 eV⁻¹, U = 4.503 eV
Ti (atom 47 and its equivalents): n₀ = 2.3900, χ₀ = -0.6317 eV⁻¹, χ = -0.1638 eV⁻¹, U = 4.500 eV
Ti (atom 48 and its equivalents): n₀ = 2.4701, χ₀ = -0.3869 eV⁻¹, χ = -0.1503 eV⁻¹, U = 4.058 eV
Ti (atom 49 and its equivalents): n₀ = 2.4452, χ₀ = -0.3435 eV⁻¹, χ = -0.1469 eV⁻¹, U = 3.890 eV
V (atom 50 and its equivalents): n₀ = 3.6140, χ₀ = -0.1531 eV⁻¹, χ = -0.0928 eV⁻¹, U = 4.239 eV
V (atom 51 and its equivalents): n₀ = 3.6269, χ₀ = -0.2244 eV⁻¹, χ = -0.1096 eV⁻¹, U = 4.608 eV

U by element, polymorph F3. The U used comes from the state before the last search, as the mean over that element's sites, and the last column is how far it moves when recalculated in that search's lowest state
element  U used (eV)  from             change (eV)
Ti       4.19         linear response  -0.02
V        4.49         linear response  -0.07

Occupation-matrix control in r²SCAN+U, polymorph F3, Ti with 1 electrons on five of the cell's eight Ti ions, over which the whole cell's energy is shared, while the others start as they last ended: 5 of 5 starts converged (the shell has 5 high-spin fillings), and the lowest 5 are listed
start            above lowest (eV an ion)  gap (eV)  moments (μB)
↑ xz, ↓ none     0.0000                    0.14      Ti |m| 0.04 to 0.89 V +2.45,+2.38 Nb -0.20,-0.19
↑ x2-y2, ↓ none  0.0000                    0.14      Ti |m| 0.04 to 0.89 V +2.45,+2.38 Nb -0.20,-0.19
↑ xy, ↓ none     0.0132                    0.12      Ti |m| 0.04 to 0.88 V +2.44,+2.38 Nb -0.16,-0.16
↑ z2, ↓ none     0.0464                    0.18      S |m| 0.00 to 0.12 Ti |m| 0.04 to 0.91 V +2.43,+2.38
↑ yz, ↓ none     0.0885                    0.00      Ti |m| 0.04 to 0.87 V +2.44,+2.38

Occupation-matrix control in r²SCAN+U, polymorph F3, Ti with 0 electrons on three of the cell's eight Ti ions, over which the whole cell's energy is shared, while the others start as they last ended: 1 of 1 starts converged (the shell has 1 high-spin filling), and the lowest 1 are listed. Heights are counted from the state that the search began with, which lies below them all
start           above lowest (eV an ion)  gap (eV)  moments (μB)
↑ none, ↓ none  0.0010                    0.12      Ti |m| 0.02 to 0.89 V +2.44,+2.38 Nb -0.16,-0.16

Occupation-matrix control in r²SCAN+U, polymorph F3, V with 0 electrons: 1 of 1 starts converged (the shell has 1 high-spin filling), and the lowest 1 are listed. Heights are counted from the state that the search began with, which lies below them all
start           above lowest (eV an ion)  gap (eV)  moments (μB)
↑ none, ↓ none  0.2270                    0.38      Ti |m| 0.03 to 0.88 V +2.44,+1.89

U-ramping in r²SCAN+U, polymorph F3
share of U  E (eV)        gap (eV)
0           -94122.93994  0.0
0.1         -94119.35704  0.0
0.2         -94115.89171  0.225
0.4         -94109.23975  0.579
0.6         -94102.87637  0.628
0.8         -94096.78388  0.376
1           -94090.92878  0.078

The routes to the ground state at that U, polymorph F3. Each is named for its start, which the run is free to leave. The fillings tried have the nominal charge's count of electrons, or one within an electron of it. Where none of them beat the state that the search began with, an element's lowest filling is that state's
route                          E (eV)        gap (eV)  moments (μB)
lowest of all                  -94091.18041  0.292     Ti +0.89,+0.87,+0.08,+0.90,+0.03,+0.36,+0.80,+0.81 V +2.44,+2.35 Nb -0.27,-0.26
each element's lowest filling  -94091.14874  0.137     Ti +0.28,+0.86,+0.05,+0.89,+0.04,+0.83,+0.86,+0.80 V +2.45,+2.38 Nb -0.20,-0.19
Our code's search              -94091.18041  0.292     Ti +0.89,+0.87,+0.08,+0.90,+0.03,+0.36,+0.80,+0.81 V +2.44,+2.35 Nb -0.27,-0.26
U-ramping                      -94090.92878  0.078     S |m| 0.00 to 0.11 Ti -0.89,+0.61,+0.05,-0.91,-0.00,+0.36,+0.80,+0.60 V +2.43,+2.35

Unlike fillings after relaxation of the cell and atoms in r²SCAN+U+D4, polymorph F3. The spin orders are calculated on filling 1
state      atoms  volume (Å³ an atom)  space group  E (eV)        gap (eV)  moments (μB)
filling 1  56     21.086               P1           -94099.51624  0.69      Ti +0.98,+0.89,+0.21,+1.00,+0.18,+0.06,+0.88,+0.87 V +2.55,+2.51 Nb -0.31,-0.29
filling 2  56     21.047               P1           -94099.71756  0.36      P -0.16,+0.01 Ti +0.99,+0.87,+0.01,+1.00,+0.03,+0.87,+0.86,+0.87 V +2.54,+2.51 Nb +0.34,+0.25
filling 3  56     21.07                P1           -94098.60247  0.626     Ti +0.98,+0.88,+0.37,+0.99,+0.31,+0.04,+0.89,+0.87 V +2.54,+1.92

The same in HSE06+D4, polymorph F3
state      E (eV)        gap (eV)  moments (μB)
filling 2  -93898.04718  0.646     P -0.11,+0.01 Ti +0.81,+0.81,+0.04,+0.82,+0.04,+0.82,+0.60,+0.82 V +2.47,+2.40 Nb +0.38,+0.29
filling 1  -93898.47876  0.863     Ti +0.81,+0.83,+0.02,+0.82,-0.01,+0.11,+0.81,+0.82 V +2.48,+2.40 Nb -0.31,-0.28
filling 3  -93898.41314  0.909     Ti +0.80,+0.83,+0.02,+0.81,+0.01,+0.06,+0.81,+0.82 V +2.47,+1.77

The primitive cell to which the supercells and wavevectors below refer, and its spins, polymorph F3
a =  10.4025   0.0720   0.0400  (Å; length 10.403)
b =   3.8641  10.7432  -0.1331  (Å; length 11.418)
c =   3.9427   1.5622  10.5862  (Å; length 11.404)
element  fractional position   moment (μB)
Ti       0.3789 0.1197 0.6103  +0.98
Ti       0.1212 0.9084 0.6634  +0.89
Ti       0.3666 0.6229 0.1163  +1.00
Ti       0.8915 0.2225 0.2056  +0.88
Ti       0.1148 0.6743 0.9054  +0.87
V        0.8949 0.7165 0.7193  +2.55
V        0.1176 0.1600 0.4054  +2.51
smaller moments, which no order below turns over: Ti +0.21, Ti +0.18

The order that is called the lowest from here on, polymorph F3
uuddddu in 100/010/001

Our DFT code, the lowest of the runs with spin–orbit coupling, polymorph F3. Fully relativistic potentials give this energy a zero of its own.
r²SCAN+U gives a shell that isn't half full too little orbital moment, in an f shell by several times, so its orbital and total moments here are unreliable
Magnetization: |M| = 0.0012 μB,  M = (+0.0000, +0.0012, -0.0002) μB
E sigma→0 (E₀):  -94013.449595 eV
--- Hubbard shell moments (per corrected site; Tr N in electrons; μ in μ_B) ---
  shell 0 (Ti): Tr N=2.5251  μ_S=(-0.1382, -1.1810, +0.1782)  μ_L=(-0.0011, +0.0131, -0.0066)  μ=(-0.1392, -1.1679, +0.1715)
  shell 1 (Ti): Tr N=2.3189  μ_S=(-0.1177, -1.0060, +0.1518)  μ_L=(-0.0040, +0.0198, -0.0030)  μ=(-0.1217, -0.9862, +0.1488)
  shell 2 (Ti): Tr N=2.5935  μ_S=(+0.1301, +1.1124, -0.1680)  μ_L=(+0.0010, -0.0117, +0.0031)  μ=(+0.1311, +1.1007, -0.1649)
  shell 3 (Ti): Tr N=2.5346  μ_S=(+0.1436, +1.2257, -0.1848)  μ_L=(+0.0005, -0.0149, +0.0063)  μ=(+0.1441, +1.2108, -0.1785)
  shell 4 (Ti): Tr N=2.5045  μ_S=(+0.0416, +0.3549, -0.0534)  μ_L=(-0.0008, -0.0060, +0.0010)  μ=(+0.0408, +0.3488, -0.0524)
  (the other shells' lines are left out)

Our DFT code, high-frequency dielectric response in HSE06, polymorph F3
The run gave no tensor, so it sets no share of exact exchange, and the final method is HSE06+D4.

### Limits

An order is the lowest only among the collinear ones that were tried, and on the one state of the open shells that they started from. Any temperature is for classical spins with fitted couplings. For an open f shell that isn't half filled, those leave out the shell's large anisotropy, and the temperature is no prediction.

## Thermal expansion and heat capacity of polymorph F3

The phonons here are calculated in the learned interatomic potential that was used for the structure search.

A harmonic crystal doesn't expand. A real one does because its frequencies change with strain, so that straining it can lower the phonons' free energy at the cost of some elastic energy. Two routes are taken. The first expands to first order about the static structure, which gives every direction. The second finds the least of the free energy over several volumes, which also gives the bulk modulus against temperature, but it keeps the static shape of the cell at each volume. Neither includes the change of frequency that the phonons' own amplitudes bring.

Polymorph F3 is an ensemble of orderings. The values are for ordering F3-1 (P1, 56 atoms) and ordering F3-28 (P1, 56 atoms), which stand for 89% and 11% of its weight at 300 K, each for itself and for any uncalculated orderings that are assigned to it. Its values are their averages with those weights, scaled to add up to one, at every temperature, and a spread is their weighted standard deviation. Each is a periodic ordering, so disorder within a crystal isn't included.

### Ordering F3-1

The ordering (P1, 56 atoms) was taken from DFT and relaxed again in the learned potential, since phonons need a structure at rest in the forces that are used. Its volume went from 19.922 to 19.595 Å³ per atom, a change of −1.6%, and the furthest that an atom moved within the cell was 0.034 Å. The conventional cell is then a = 10.098, b = 11.133 and c = 11.146 Å, with α = 75.4°, β = 70.1° and γ = 70.6°.

The force constants come from moving each of the 56 atoms of the primitive cell by ±0.02 Å along three axes, in a supercell of 2184 atoms whose shortest repeat is 36.2 Å. On a mesh of 8×6×6 wave vectors, which avoids Γ, the frequencies reach 17.15 THz and average 7.59 THz. The lowest is 0.24 THz, so none is imaginary.

The mesh's modes are spread as follows, per atom of the crystal. Each mode is divided among the elements by their shares of its kinetic energy.

| Frequency (THz) | All | P | S | Cl | Ti | V | Nb | Ta |
| --- | --- | --- | --- | --- | --- | --- | --- | --- |
| 0.00 to 0.57 | 0.0021 | 0.0001 | 0.0009 | 0.0002 | 0.0003 | 0.0001 | 0.0002 | 0.0003 |
| 0.57 to 1.14 | 0.0201 | 0.0006 | 0.0086 | 0.0025 | 0.0031 | 0.0009 | 0.0015 | 0.0030 |
| 1.14 to 1.71 | 0.0455 | 0.0012 | 0.0196 | 0.0052 | 0.0065 | 0.0018 | 0.0032 | 0.0081 |
| 1.71 to 2.29 | 0.0594 | 0.0018 | 0.0252 | 0.0066 | 0.0076 | 0.0023 | 0.0036 | 0.0122 |
| 2.29 to 2.86 | 0.0801 | 0.0037 | 0.0319 | 0.0115 | 0.0097 | 0.0038 | 0.0041 | 0.0154 |
| 2.86 to 3.43 | 0.1634 | 0.0044 | 0.0774 | 0.0234 | 0.0278 | 0.0067 | 0.0062 | 0.0175 |
| 3.43 to 4.00 | 0.1690 | 0.0039 | 0.0780 | 0.0272 | 0.0325 | 0.0079 | 0.0074 | 0.0122 |
| 4.00 to 4.57 | 0.1842 | 0.0036 | 0.0868 | 0.0287 | 0.0347 | 0.0090 | 0.0122 | 0.0092 |
| 4.57 to 5.14 | 0.1595 | 0.0031 | 0.0607 | 0.0453 | 0.0303 | 0.0075 | 0.0101 | 0.0025 |
| 5.14 to 5.72 | 0.1353 | 0.0049 | 0.0529 | 0.0420 | 0.0189 | 0.0093 | 0.0056 | 0.0017 |
| 5.72 to 6.29 | 0.1352 | 0.0054 | 0.0595 | 0.0510 | 0.0131 | 0.0042 | 0.0015 | 0.0005 |
| 6.29 to 6.86 | 0.1176 | 0.0059 | 0.0548 | 0.0476 | 0.0072 | 0.0011 | 0.0007 | 0.0003 |
| 6.86 to 7.43 | 0.1966 | 0.0067 | 0.1205 | 0.0522 | 0.0110 | 0.0030 | 0.0018 | 0.0013 |
| 7.43 to 8.00 | 0.2236 | 0.0021 | 0.1700 | 0.0219 | 0.0132 | 0.0077 | 0.0026 | 0.0061 |
| 8.00 to 8.57 | 0.2021 | 0.0025 | 0.1407 | 0.0189 | 0.0176 | 0.0141 | 0.0046 | 0.0039 |
| 8.57 to 9.15 | 0.1603 | 0.0015 | 0.1098 | 0.0128 | 0.0215 | 0.0072 | 0.0026 | 0.0050 |
| 9.15 to 9.72 | 0.1783 | 0.0015 | 0.1014 | 0.0128 | 0.0430 | 0.0107 | 0.0058 | 0.0032 |
| 9.72 to 10.29 | 0.1783 | 0.0023 | 0.1040 | 0.0131 | 0.0359 | 0.0041 | 0.0169 | 0.0020 |
| 10.29 to 10.86 | 0.1172 | 0.0012 | 0.0752 | 0.0019 | 0.0281 | 0.0014 | 0.0083 | 0.0010 |
| 10.86 to 11.43 | 0.1261 | 0.0007 | 0.0830 | 0.0021 | 0.0338 | 0.0016 | 0.0035 | 0.0013 |
| 11.43 to 12.00 | 0.0604 | 0.0003 | 0.0391 | 0.0008 | 0.0146 | 0.0011 | 0.0043 | 0.0002 |
| 12.00 to 12.58 | 0.0179 | 0.0002 | 0.0100 | 0.0003 | 0.0064 | 0.0008 | 0.0000 | 0.0000 |
| 12.58 to 13.15 | 0.0714 | 0.0229 | 0.0384 | 0.0004 | 0.0089 | 0.0006 | 0.0002 | 0.0000 |
| 13.72 to 14.29 | 0.0357 | 0.0171 | 0.0171 | 0.0001 | 0.0013 | 0.0001 | 0.0000 | 0.0000 |
| 14.29 to 14.86 | 0.0179 | 0.0097 | 0.0078 | 0.0000 | 0.0002 | 0.0000 | 0.0000 | 0.0000 |
| 16.01 to 16.58 | 0.0357 | 0.0000 | 0.0350 | 0.0000 | 0.0006 | 0.0000 | 0.0000 | 0.0001 |
| 16.58 to 17.15 | 0.1071 | 0.0000 | 0.1060 | 0.0000 | 0.0007 | 0.0000 | 0.0003 | 0.0002 |

#### Heat capacity and entropy

With x = hν/kT, a mode adds k·x²eˣ/(eˣ − 1)² to the heat capacity, k[x/(eˣ − 1) − ln(1 − e⁻ˣ)] to the entropy, and hν/2 + kT ln(1 − e⁻ˣ) to the free energy. These are averaged over the mesh, and given per atom. The mean square frequency is 70.68 THz², which corresponds to a Debye temperature of (h/k)·√(5⟨ν²⟩/3) = 521 K.

| T (K) | Free energy (meV) | Energy (meV) | Entropy (k) | Cv (k) | Cv (J/(g K)) |
| --- | --- | --- | --- | --- | --- |
| 0 | 47.10 | 47.10 | 0.0000 | 0.0000 | 0.0000 |
| 30 | 47.06 | 47.22 | 0.0640 | 0.1582 | 0.0306 |
| 40 | 46.97 | 47.41 | 0.1275 | 0.2950 | 0.0571 |
| 50 | 46.83 | 47.74 | 0.2102 | 0.4541 | 0.0880 |
| 75 | 46.10 | 49.18 | 0.4754 | 0.8856 | 0.1715 |
| 100 | 44.75 | 51.53 | 0.7870 | 1.2904 | 0.2499 |
| 125 | 42.70 | 54.69 | 1.1124 | 1.6260 | 0.3149 |
| 150 | 39.96 | 58.49 | 1.4332 | 1.8899 | 0.3660 |
| 200 | 32.47 | 67.48 | 2.0309 | 2.2521 | 0.4362 |
| 250 | 22.56 | 77.69 | 2.5590 | 2.4720 | 0.4788 |
| 300 | 10.51 | 88.66 | 3.0229 | 2.6112 | 0.5057 |
| 350 | −3.41 | 100.12 | 3.4329 | 2.7035 | 0.5236 |
| 400 | −19.01 | 111.92 | 3.7983 | 2.7672 | 0.5359 |
| 450 | −36.09 | 123.94 | 4.1270 | 2.8127 | 0.5448 |
| 500 | −54.52 | 136.14 | 4.4251 | 2.8463 | 0.5513 |
| 600 | −94.97 | 160.88 | 4.9484 | 2.8914 | 0.5600 |
| 700 | −139.59 | 185.92 | 5.3964 | 2.9194 | 0.5654 |
| 800 | −187.82 | 211.17 | 5.7875 | 2.9379 | 0.5690 |
| 900 | −239.21 | 236.54 | 6.1343 | 2.9507 | 0.5715 |
| 1000 | −293.44 | 262.01 | 6.4457 | 2.9599 | 0.5733 |

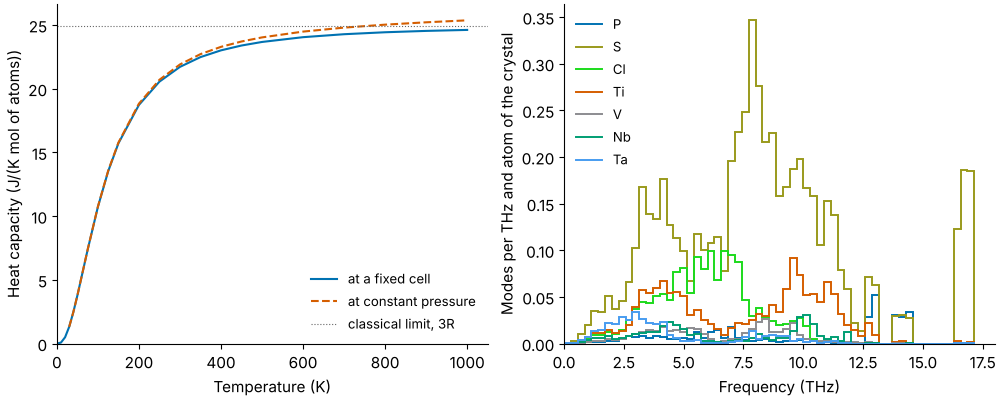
The lattice's heat capacity in ordering F3-1 (left), and the density of the phonons from which it comes, divided among the elements by their shares of each mode's kinetic energy (right).

#### Stiffness

The cell was strained by ±0.6% in each of the six Voigt directions, with shears as engineering strains, and its atoms were relaxed each time. x, y and z are the Cartesian axes in which the conventional cell's unit vectors are a = (1.000, 0.001, 0.001), b = (0.331, 0.943, 0.000), c = (0.340, 0.148, 0.929). Stresses are in GPa, and positive in tension.

| Strain | xx | yy | zz | yz | xz | xy | Energy (meV/atom) | Largest shift (Å) |
| --- | --- | --- | --- | --- | --- | --- | --- | --- |
| +xx | 0.499 | 0.077 | 0.074 | −0.003 | −0.022 | −0.011 | 0.188 | 0.018 |
| −xx | −0.536 | −0.083 | −0.079 | 0.003 | 0.024 | 0.014 | 0.197 | 0.018 |
| +yy | 0.076 | 0.345 | 0.199 | −0.116 | −0.012 | 0.035 | 0.129 | 0.025 |
| −yy | −0.084 | −0.381 | −0.205 | 0.113 | 0.012 | −0.043 | 0.140 | 0.024 |
| +zz | 0.074 | 0.197 | 0.428 | −0.151 | 0.035 | −0.008 | 0.161 | 0.024 |
| −zz | −0.080 | −0.207 | −0.460 | 0.148 | −0.042 | 0.006 | 0.167 | 0.023 |
| +yz | −0.003 | −0.116 | −0.153 | 0.212 | 0.001 | −0.006 | 0.080 | 0.009 |
| −yz | 0.003 | 0.113 | 0.146 | −0.211 | −0.002 | 0.006 | 0.077 | 0.009 |
| +xz | −0.025 | −0.013 | 0.037 | 0.001 | 0.148 | −0.046 | 0.056 | 0.010 |
| −xz | 0.021 | 0.011 | −0.039 | −0.002 | −0.148 | 0.048 | 0.057 | 0.010 |
| +xy | −0.015 | 0.037 | −0.008 | −0.007 | −0.045 | 0.139 | 0.053 | 0.012 |
| −xy | 0.010 | −0.041 | 0.006 | 0.005 | 0.048 | −0.138 | 0.053 | 0.012 |

Each column of the stiffness is the difference between two such stresses over 0.012. So C₁₁ = (0.499 − (−0.536))/0.012 = 86.3 GPa. Making the matrix symmetric and giving it the relaxed structure's symmetry changes no entry by more than 0.1 GPa.

| C (GPa) | xx | yy | zz | yz | xz | xy |
| --- | --- | --- | --- | --- | --- | --- |
| xx | 86.3 | 13.3 | 12.8 | −0.5 | −3.8 | −2.1 |
| yy | 13.3 | 60.6 | 33.6 | −19.1 | −2.0 | 6.5 |
| zz | 12.8 | 33.6 | 74.0 | −24.9 | 6.4 | −1.1 |
| yz | −0.5 | −19.1 | −24.9 | 35.3 | 0.3 | −1.0 |
| xz | −3.8 | −2.0 | 6.4 | 0.3 | 24.7 | −7.8 |
| xy | −2.1 | 6.5 | −1.1 | −1.0 | −7.8 | 23.0 |

Its least eigenvalue is 15.0 GPa, so it resists every strain. Its inverse is the compliance S, and one over the sum of S's upper left nine entries is the static bulk modulus under even pressure, 30.6 GPa.

#### Grüneisen parameters

The force constants were calculated again in each of the twelve strained cells. A mode with eigenvector e and angular frequency ω then has γᵢ = −⟨e|∂D/∂εᵢ|e⟩/(2ω²) = −∂ln ω/∂εᵢ, where D is the dynamical matrix, and its volume parameter is the mean of γ along x, y and z. The optical modes at Γ are these. Modes within 0.005 THz share their mean. No separate long-range electric term is added to the phonons, so the splitting of longitudinal from transverse optical modes is missing at Γ and rough near it.

| Mode | THz | Mostly | γ xx | γ yy | γ zz | γ volume |
| --- | --- | --- | --- | --- | --- | --- |
| 4 | 1.93 | S 53% | 2.59 | 1.20 | 0.90 | 1.56 |
| 5 | 1.98 | S 39% | 1.26 | 1.04 | 0.96 | 1.09 |
| 6 | 2.08 | Ta 39% | 0.45 | 1.09 | 1.26 | 0.94 |
| 7 | 2.13 | S 38% | 0.72 | 1.32 | 1.45 | 1.16 |
| 8 | 2.42 | S 42% | 0.80 | 0.21 | 0.52 | 0.51 |
| 9 | 2.47 | S 41% | 0.52 | 0.84 | 0.65 | 0.67 |
| 10 | 2.51 | S 43% | 2.09 | 1.12 | 0.82 | 1.34 |
| 11 | 2.64 | S 46% | 0.94 | 0.43 | 0.62 | 0.66 |
| 12 | 2.68 | S 47% | 0.71 | 0.44 | 0.46 | 0.54 |
| 13 | 2.73 | S 48% | 0.80 | 0.53 | 0.20 | 0.51 |
| 14 | 2.77 | S 45% | 0.46 | 0.87 | 0.69 | 0.67 |
| 15 | 3.08 | S 39% | 0.46 | 0.29 | 0.03 | 0.26 |
| 16 | 3.15 | S 48% | 1.17 | 0.54 | 0.69 | 0.80 |
| 17 | 3.19 | S 65% | 1.00 | 0.66 | 0.46 | 0.70 |
| 18 | 3.24 | S 57% | 1.52 | 0.57 | 0.70 | 0.93 |
| 19 | 3.24 | S 52% | 1.35 | 0.68 | 0.53 | 0.85 |
| 20 | 3.36 | S 44% | 1.41 | 0.53 | 0.48 | 0.81 |
| 21 | 3.46 | S 48% | 1.48 | 0.16 | 0.24 | 0.63 |
| 22 | 3.51 | S 39% | 0.80 | 0.84 | 0.56 | 0.73 |
| 23 | 3.55 | S 41% | 1.18 | 0.57 | 0.53 | 0.76 |
| 24 | 3.67 | S 35% | 1.17 | 0.55 | 0.86 | 0.86 |
| 25 | 3.69 | S 47% | 1.14 | 0.98 | 0.72 | 0.95 |
| 26 | 3.77 | S 52% | 0.77 | 1.31 | 1.32 | 1.14 |
| 27 | 3.81 | S 49% | 1.48 | 0.70 | 0.58 | 0.92 |
| 28 | 3.86 | S 32% | 1.21 | 0.28 | 0.36 | 0.61 |
| 29 | 3.93 | S 35% | 1.75 | 0.41 | 0.71 | 0.96 |
| 30 | 4.07 | S 39% | 0.85 | 0.59 | 0.41 | 0.62 |
| 31 | 4.11 | S 52% | 1.49 | 0.75 | 0.63 | 0.96 |
| 32 | 4.13 | S 43% | 1.88 | 0.89 | 0.99 | 1.25 |
| 33 | 4.16 | S 46% | 1.82 | 0.84 | 0.72 | 1.13 |
| 34 | 4.21 | S 47% | 1.21 | 0.72 | 0.62 | 0.85 |
| 35 | 4.26 | S 54% | 1.04 | 0.72 | 0.69 | 0.81 |
| 36 | 4.31 | S 52% | 1.32 | 1.21 | 0.65 | 1.06 |
| 37 | 4.39 | S 54% | 1.39 | 0.88 | 0.95 | 1.07 |
| 38 | 4.46 | S 42% | 0.94 | 0.53 | 0.91 | 0.79 |
| 39 | 4.48 | S 47% | 1.25 | 0.55 | 0.62 | 0.81 |
| 40 | 4.57 | S 41% | 1.03 | 0.69 | 0.70 | 0.80 |
| 41 | 4.64 | S 50% | 1.20 | 0.71 | 0.91 | 0.94 |
| 42 | 4.75 | S 37% | 1.61 | 0.61 | 0.57 | 0.93 |
| 43 | 4.78 | Cl 36% | 0.88 | 0.58 | 0.88 | 0.78 |
| 44 | 4.79 | Cl 59% | 1.30 | 0.74 | 0.75 | 0.93 |
| 45 | 4.85 | S 35% | 0.76 | 0.84 | 0.95 | 0.85 |
| 46 | 4.96 | S 31% | 0.53 | 0.86 | 0.87 | 0.75 |
| 47 | 5.00 | S 40% | 0.64 | 0.94 | 0.88 | 0.82 |
| 48 | 5.05 | S 43% | 0.66 | 0.98 | 0.79 | 0.81 |
| 49 | 5.09 | S 36% | 0.82 | 0.58 | 0.73 | 0.71 |
| 50 | 5.18 | S 37% | 0.45 | 0.64 | 1.13 | 0.74 |
| 51 | 5.33 | S 35% | 1.16 | 0.42 | 0.41 | 0.67 |
| 52 | 5.36 | S 41% | 0.97 | 0.78 | 0.69 | 0.81 |
| 53 | 5.44 | S 39% | 1.11 | 0.52 | 0.72 | 0.78 |
| 54 | 5.50 | S 54% | 1.06 | 0.90 | 1.08 | 1.01 |
| 55 | 5.51 | Cl 41% | 0.68 | 0.84 | 0.83 | 0.78 |
| 56 | 5.57 | S 42% | 1.16 | 0.56 | 0.69 | 0.80 |
| 57 | 5.66 | S 69% | 0.93 | 1.09 | 1.28 | 1.10 |
| 58 | 5.67 | S 46% | 1.09 | 0.85 | 0.74 | 0.89 |
| 59 | 5.78 | Cl 44% | 1.30 | 0.56 | 0.37 | 0.75 |
| 60 | 5.89 | S 80% | 1.02 | 1.10 | 1.31 | 1.14 |
| 61 | 5.96 | Cl 62% | 1.53 | 0.50 | 0.31 | 0.78 |
| 62 | 6.04 | Cl 37% | 0.45 | 0.45 | 0.41 | 0.44 |
| 63 | 6.17 | Cl 69% | 0.22 | 0.99 | 0.98 | 0.73 |
| 64 | 6.19 | S 77% | 1.36 | 0.52 | 0.53 | 0.81 |
| 65 | 6.26 | Cl 48% | 0.36 | 0.71 | 0.99 | 0.69 |
| 66 | 6.36 | S 60% | 0.90 | 0.57 | 0.69 | 0.72 |
| 67 | 6.42 | S 57% | 0.86 | 0.48 | 0.48 | 0.61 |
| 68 | 6.50 | Cl 61% | 0.24 | 0.89 | 1.12 | 0.75 |
| 69 | 6.69 | Cl 54% | 0.63 | 0.73 | 0.72 | 0.69 |
| 70 | 6.73 | Cl 57% | 0.22 | 0.80 | 0.97 | 0.66 |
| 71 | 6.79 | Cl 62% | 0.35 | 0.69 | 1.24 | 0.76 |
| 72 | 6.84 | S 59% | 0.79 | 0.63 | 0.83 | 0.75 |
| 73 | 6.89 | S 64% | 0.77 | 0.75 | 0.86 | 0.79 |
| 74 | 6.90 | S 63% | 1.40 | 0.48 | 0.58 | 0.82 |
| 75 | 7.04 | S 57% | 0.71 | 0.57 | 0.63 | 0.63 |
| 76 | 7.07 | S 78% | 0.53 | 0.77 | 0.95 | 0.75 |
| 77 | 7.15 | S 50% | 0.16 | 0.92 | 1.12 | 0.73 |
| 78 | 7.24 | Cl 52% | 0.70 | 0.44 | 0.56 | 0.56 |
| 79 | 7.26 | S 75% | 0.43 | 0.83 | 0.95 | 0.74 |
| 80 | 7.30 | S 76% | 0.96 | 0.66 | 0.80 | 0.81 |
| 81 | 7.34 | S 75% | 0.91 | 0.64 | 0.63 | 0.73 |
| 82 | 7.38 | S 59% | 0.56 | 0.73 | 0.79 | 0.69 |
| 83 | 7.45 | S 63% | 1.34 | 0.62 | 0.72 | 0.89 |
| 84 | 7.48 | S 81% | 0.68 | 0.87 | 0.95 | 0.83 |
| 85 | 7.54 | S 76% | 0.47 | 0.85 | 1.06 | 0.79 |
| 86 | 7.58 | S 73% | 0.64 | 0.67 | 0.80 | 0.70 |
| 87 | 7.64 | S 85% | 0.55 | 0.85 | 0.77 | 0.72 |
| 88 | 7.70 | S 70% | 0.33 | 0.76 | 0.77 | 0.62 |
| 89 | 7.74 | S 85% | 0.29 | 0.91 | 1.04 | 0.75 |
| 90 | 7.78 | S 79% | 0.61 | 0.91 | 1.16 | 0.89 |
| 91 | 7.83 | S 83% | 0.60 | 0.76 | 0.85 | 0.73 |
| 92 | 7.87 | S 79% | 0.54 | 0.93 | 0.88 | 0.78 |
| 93 | 7.91 | S 75% | 0.76 | 0.82 | 0.75 | 0.78 |
| 94 | 7.94 | S 72% | 0.57 | 0.69 | 0.92 | 0.73 |
| 95 | 8.00 | S 81% | 0.60 | 0.89 | 0.97 | 0.82 |
| 96 | 8.02 | S 79% | 0.43 | 0.90 | 1.19 | 0.84 |
| 97 | 8.08 | S 71% | 0.50 | 0.73 | 0.97 | 0.73 |
| 98 | 8.11 | S 78% | 0.89 | 0.61 | 0.66 | 0.72 |
| 99 | 8.18 | S 38% | 0.60 | 0.40 | 0.47 | 0.49 |
| 100 | 8.26 | S 82% | 0.37 | 0.93 | 0.96 | 0.75 |
| 101 | 8.27 | S 67% | 0.72 | 0.77 | 0.79 | 0.76 |
| 102 | 8.32 | S 75% | 0.50 | 0.67 | 0.99 | 0.72 |
| 103 | 8.38 | S 61% | 0.29 | 0.65 | 0.74 | 0.56 |
| 104 | 8.41 | S 72% | 0.53 | 0.81 | 1.04 | 0.79 |
| 105 | 8.50 | S 54% | 0.49 | 0.65 | 0.88 | 0.67 |
| 106 | 8.56 | S 78% | 0.67 | 0.86 | 0.99 | 0.84 |
| 107 | 8.58 | S 71% | 0.52 | 0.68 | 0.79 | 0.66 |
| 108 | 8.68 | S 69% | 0.78 | 0.67 | 0.63 | 0.70 |
| 109 | 8.74 | S 72% | 0.31 | 0.77 | 0.90 | 0.66 |
| 110 | 8.78 | S 67% | 0.65 | 0.48 | 0.62 | 0.58 |
| 111 | 8.83 | S 80% | 0.54 | 0.63 | 0.75 | 0.64 |
| 112 | 8.87 | S 64% | 0.38 | 0.72 | 0.91 | 0.67 |
| 113 | 8.93 | S 74% | 0.64 | 0.76 | 0.86 | 0.76 |
| 114 | 9.06 | S 62% | 0.59 | 0.64 | 0.74 | 0.66 |
| 115 | 9.10 | S 58% | 0.55 | 0.67 | 0.75 | 0.66 |
| 116 | 9.16 | S 65% | 0.38 | 0.69 | 0.81 | 0.63 |
| 117 | 9.20 | S 70% | 0.56 | 0.71 | 0.81 | 0.70 |
| 118 | 9.32 | S 54% | 0.67 | 0.64 | 0.70 | 0.67 |
| 119 | 9.44 | S 51% | 0.31 | 0.88 | 0.93 | 0.71 |
| 120 | 9.45 | S 73% | 0.34 | 0.55 | 0.75 | 0.55 |
| 121 | 9.48 | S 50% | 0.27 | 0.88 | 0.94 | 0.70 |
| 122 | 9.57 | S 52% | 0.48 | 0.76 | 0.98 | 0.74 |
| 123 | 9.64 | S 52% | 0.39 | 0.62 | 0.69 | 0.57 |
| 124 | 9.67 | S 53% | 0.45 | 0.66 | 0.75 | 0.62 |
| 125 | 9.73 | S 59% | 0.61 | 0.48 | 0.60 | 0.57 |
| 126 | 9.74 | S 39% | 0.82 | 0.59 | 0.59 | 0.67 |
| 127 | 9.77 | S 61% | 0.36 | 0.69 | 0.65 | 0.57 |
| 128 | 9.90 | S 60% | 0.48 | 0.65 | 0.57 | 0.57 |
| 129 | 9.92 | S 67% | 0.59 | 0.57 | 0.66 | 0.61 |
| 130 | 9.98 | S 49% | 0.60 | 0.46 | 0.51 | 0.53 |
| 131 | 10.00 | S 45% | 0.68 | 0.46 | 0.53 | 0.56 |
| 132 | 10.09 | S 55% | 0.58 | 0.44 | 0.43 | 0.48 |
| 133 | 10.12 | S 64% | 0.56 | 0.82 | 0.56 | 0.64 |
| 134 | 10.20 | S 73% | 0.59 | 0.51 | 0.58 | 0.56 |
| 135 | 10.27 | S 55% | 0.69 | 0.42 | 0.52 | 0.54 |
| 136 | 10.36 | S 58% | 0.36 | 0.39 | 0.80 | 0.52 |
| 137 | 10.41 | S 69% | 0.42 | 0.66 | 0.82 | 0.63 |
| 138 | 10.47 | S 58% | 0.84 | 0.48 | 0.67 | 0.66 |
| 139 | 10.56 | S 68% | 0.51 | 0.59 | 0.62 | 0.57 |
| 140 | 10.72 | S 66% | 0.96 | 0.44 | 0.50 | 0.63 |
| 141 | 10.76 | S 66% | 0.56 | 0.51 | 0.64 | 0.57 |
| 142 | 10.80 | S 70% | 1.20 | 0.28 | 0.35 | 0.61 |
| 143 | 10.86 | S 58% | 0.88 | 0.47 | 0.64 | 0.66 |
| 144 | 11.02 | S 59% | 0.52 | 0.60 | 0.65 | 0.59 |
| 145 | 11.04 | S 71% | 1.57 | 0.20 | 0.25 | 0.67 |
| 146 | 11.17 | S 78% | 1.44 | 0.27 | 0.23 | 0.65 |
| 147 | 11.24 | S 68% | 0.89 | 0.37 | 0.38 | 0.55 |
| 148 | 11.32 | S 61% | 0.35 | 0.50 | 0.45 | 0.43 |
| 149 | 11.39 | S 61% | 0.29 | 0.71 | 0.87 | 0.62 |
| 150 | 11.53 | S 75% | 1.38 | 0.17 | 0.19 | 0.58 |
| 151 | 11.64 | S 61% | 0.41 | 0.38 | 0.39 | 0.39 |
| 152 | 11.91 | S 61% | 0.27 | 0.46 | 0.49 | 0.41 |
| 153 | 12.27 | S 57% | 0.59 | 0.37 | 0.36 | 0.44 |
| 154 | 12.67 | S 58% | 0.94 | 0.27 | 0.28 | 0.50 |
| 155 | 12.77 | S 56% | 0.98 | 0.10 | 0.08 | 0.39 |
| 156 | 12.91 | S 53% | 1.09 | −0.04 | −0.06 | 0.33 |
| 157 | 13.04 | P 48% | 0.30 | 0.07 | 0.05 | 0.14 |
| 158 | 13.75 | P 49% | 0.02 | 0.26 | 0.22 | 0.17 |
| 159 | 14.20 | S 49% | −0.08 | 0.32 | 0.39 | 0.21 |
| 160 | 14.42 | P 54% | −0.06 | 0.41 | 0.77 | 0.37 |
| 161 | 16.48 | S 97% | −0.21 | 0.06 | 0.04 | −0.04 |
| 162 | 16.51 | S 99% | −0.05 | 0.00 | −0.04 | −0.03 |
| 163 | 16.65 | S 99% | 0.07 | 0.01 | −0.05 | 0.01 |
| 164 | 16.73 | S 99% | 0.07 | −0.01 | 0.01 | 0.02 |
| 165 | 16.82 | S 99% | −0.24 | −0.05 | −0.01 | −0.10 |
| 166 | 16.92 | S 99% | 0.11 | 0.02 | 0.01 | 0.04 |
| 167 | 17.02 | S 99% | −0.04 | 0.07 | 0.04 | 0.03 |
| 168 | 17.14 | S 98% | −0.08 | 0.07 | 0.06 | 0.02 |

Over the whole mesh, with the branches numbered by frequency at each wave vector:

| Branch | Range (THz) | Mean γ | Its standard deviation | Heat capacity at 300 K (k) | Mostly |
| --- | --- | --- | --- | --- | --- |
| 1 | 0.24 to 1.38 | 2.86 | 0.65 | 0.998 | S 43% |
| 2 | 0.27 to 1.52 | 2.33 | 0.84 | 0.997 | S 43% |
| 3 | 0.36 to 1.69 | 2.34 | 1.06 | 0.996 | S 43% |
| 4 | 1.30 to 1.93 | 1.67 | 0.43 | 0.994 | S 43% |
| 5 | 1.57 to 2.11 | 1.30 | 0.32 | 0.993 | S 42% |
| 6 | 1.71 to 2.20 | 1.25 | 0.27 | 0.992 | S 43% |
| 7 | 1.94 to 2.34 | 1.07 | 0.26 | 0.990 | S 42% |
| 8 | 2.16 to 2.46 | 0.93 | 0.22 | 0.988 | S 39% |
| 9 | 2.38 to 2.69 | 0.92 | 0.33 | 0.987 | S 37% |
| 10 | 2.48 to 2.81 | 1.01 | 0.26 | 0.985 | S 42% |
| 11 | 2.59 to 2.87 | 1.07 | 0.23 | 0.984 | S 39% |
| 12 | 2.69 to 2.96 | 0.99 | 0.22 | 0.983 | S 41% |
| 13 | 2.74 to 3.04 | 0.93 | 0.22 | 0.982 | S 39% |
| 14 | 2.79 to 3.11 | 0.93 | 0.18 | 0.981 | S 42% |
| 15 | 2.97 to 3.15 | 0.89 | 0.15 | 0.980 | S 45% |
| 16 | 3.08 to 3.21 | 0.90 | 0.14 | 0.979 | S 47% |
| 17 | 3.15 to 3.25 | 0.87 | 0.12 | 0.978 | S 48% |
| 18 | 3.19 to 3.29 | 0.90 | 0.19 | 0.978 | S 49% |
| 19 | 3.24 to 3.37 | 0.90 | 0.13 | 0.977 | S 54% |
| 20 | 3.28 to 3.44 | 0.88 | 0.13 | 0.976 | S 52% |
| 21 | 3.34 to 3.47 | 0.90 | 0.10 | 0.975 | S 53% |
| 22 | 3.40 to 3.55 | 0.90 | 0.10 | 0.975 | S 51% |
| 23 | 3.45 to 3.59 | 0.94 | 0.11 | 0.974 | S 48% |
| 24 | 3.49 to 3.68 | 0.88 | 0.11 | 0.973 | S 46% |
| 25 | 3.54 to 3.73 | 0.95 | 0.10 | 0.972 | S 44% |
| 26 | 3.65 to 3.79 | 1.00 | 0.14 | 0.971 | S 46% |
| 27 | 3.70 to 3.86 | 0.87 | 0.10 | 0.970 | S 46% |
| 28 | 3.78 to 3.93 | 0.82 | 0.11 | 0.969 | S 43% |
| 29 | 3.84 to 3.96 | 0.83 | 0.07 | 0.968 | S 44% |
| 30 | 3.92 to 4.06 | 0.81 | 0.08 | 0.967 | S 45% |
| 31 | 3.96 to 4.10 | 0.79 | 0.10 | 0.966 | S 44% |
| 32 | 4.01 to 4.12 | 0.77 | 0.11 | 0.965 | S 45% |
| 33 | 4.07 to 4.18 | 0.80 | 0.10 | 0.965 | S 48% |
| 34 | 4.11 to 4.23 | 0.79 | 0.08 | 0.964 | S 49% |
| 35 | 4.16 to 4.30 | 0.80 | 0.09 | 0.963 | S 51% |
| 36 | 4.20 to 4.33 | 0.84 | 0.09 | 0.962 | S 52% |
| 37 | 4.25 to 4.39 | 0.84 | 0.09 | 0.961 | S 48% |
| 38 | 4.28 to 4.46 | 0.83 | 0.09 | 0.960 | S 46% |
| 39 | 4.38 to 4.57 | 0.83 | 0.08 | 0.959 | S 45% |
| 40 | 4.44 to 4.60 | 0.80 | 0.06 | 0.958 | S 43% |
| 41 | 4.45 to 4.72 | 0.83 | 0.08 | 0.956 | S 43% |
| 42 | 4.54 to 4.79 | 0.86 | 0.08 | 0.955 | S 43% |
| 43 | 4.61 to 4.82 | 0.86 | 0.08 | 0.954 | S 41% |
| 44 | 4.67 to 4.87 | 0.82 | 0.07 | 0.953 | S 35% |
| 45 | 4.71 to 4.90 | 0.85 | 0.08 | 0.952 | S 38% |
| 46 | 4.81 to 4.98 | 0.83 | 0.11 | 0.951 | S 37% |
| 47 | 4.84 to 5.03 | 0.83 | 0.09 | 0.950 | S 39% |
| 48 | 4.96 to 5.10 | 0.81 | 0.07 | 0.948 | S 38% |
| 49 | 5.00 to 5.12 | 0.83 | 0.09 | 0.947 | S 37% |
| 50 | 5.09 to 5.21 | 0.75 | 0.04 | 0.945 | Cl 41% |
| 51 | 5.22 to 5.33 | 0.77 | 0.06 | 0.943 | S 38% |
| 52 | 5.25 to 5.41 | 0.73 | 0.05 | 0.942 | S 38% |
| 53 | 5.40 to 5.48 | 0.64 | 0.08 | 0.939 | S 36% |
| 54 | 5.44 to 5.55 | 0.81 | 0.09 | 0.938 | S 41% |
| 55 | 5.51 to 5.60 | 0.89 | 0.11 | 0.937 | S 40% |
| 56 | 5.58 to 5.68 | 0.83 | 0.07 | 0.935 | S 38% |
| 57 | 5.64 to 5.73 | 0.87 | 0.15 | 0.934 | S 48% |
| 58 | 5.68 to 5.81 | 0.87 | 0.16 | 0.932 | S 43% |
| 59 | 5.75 to 5.91 | 0.86 | 0.11 | 0.931 | Cl 41% |
| 60 | 5.87 to 6.00 | 0.87 | 0.17 | 0.928 | S 55% |
| 61 | 5.92 to 6.03 | 0.76 | 0.11 | 0.927 | S 42% |
| 62 | 6.02 to 6.17 | 0.62 | 0.20 | 0.925 | Cl 42% |
| 63 | 6.15 to 6.20 | 0.81 | 0.05 | 0.922 | Cl 56% |
| 64 | 6.19 to 6.26 | 0.81 | 0.05 | 0.921 | S 58% |
| 65 | 6.25 to 6.37 | 0.85 | 0.12 | 0.920 | S 50% |
| 66 | 6.36 to 6.46 | 0.81 | 0.08 | 0.917 | S 64% |
| 67 | 6.42 to 6.49 | 0.73 | 0.08 | 0.916 | S 55% |
| 68 | 6.49 to 6.57 | 0.80 | 0.03 | 0.914 | Cl 49% |
| 69 | 6.56 to 6.75 | 0.84 | 0.08 | 0.911 | S 48% |
| 70 | 6.69 to 6.78 | 0.74 | 0.05 | 0.909 | Cl 63% |
| 71 | 6.74 to 6.83 | 0.71 | 0.05 | 0.907 | Cl 51% |
| 72 | 6.82 to 6.91 | 0.84 | 0.05 | 0.905 | S 58% |
| 73 | 6.86 to 6.97 | 0.81 | 0.04 | 0.904 | S 58% |
| 74 | 6.91 to 6.99 | 0.77 | 0.04 | 0.903 | S 53% |
| 75 | 7.01 to 7.06 | 0.74 | 0.07 | 0.901 | S 60% |
| 76 | 7.07 to 7.13 | 0.72 | 0.05 | 0.899 | S 63% |
| 77 | 7.10 to 7.19 | 0.75 | 0.05 | 0.898 | S 58% |
| 78 | 7.18 to 7.25 | 0.66 | 0.07 | 0.896 | S 57% |
| 79 | 7.25 to 7.30 | 0.62 | 0.08 | 0.894 | S 61% |
| 80 | 7.29 to 7.34 | 0.67 | 0.05 | 0.893 | S 71% |
| 81 | 7.31 to 7.39 | 0.70 | 0.08 | 0.892 | S 68% |
| 82 | 7.37 to 7.43 | 0.74 | 0.07 | 0.891 | S 65% |
| 83 | 7.41 to 7.49 | 0.74 | 0.06 | 0.890 | S 66% |
| 84 | 7.46 to 7.54 | 0.80 | 0.06 | 0.888 | S 67% |
| 85 | 7.55 to 7.62 | 0.71 | 0.04 | 0.886 | S 76% |
| 86 | 7.57 to 7.65 | 0.72 | 0.06 | 0.885 | S 76% |
| 87 | 7.64 to 7.72 | 0.69 | 0.07 | 0.883 | S 75% |
| 88 | 7.69 to 7.74 | 0.68 | 0.06 | 0.882 | S 76% |
| 89 | 7.71 to 7.76 | 0.68 | 0.05 | 0.881 | S 82% |
| 90 | 7.75 to 7.83 | 0.83 | 0.07 | 0.880 | S 81% |
| 91 | 7.81 to 7.86 | 0.75 | 0.07 | 0.879 | S 78% |
| 92 | 7.85 to 7.90 | 0.76 | 0.07 | 0.878 | S 78% |
| 93 | 7.88 to 7.94 | 0.78 | 0.05 | 0.877 | S 78% |
| 94 | 7.92 to 8.01 | 0.80 | 0.05 | 0.875 | S 77% |
| 95 | 7.95 to 8.03 | 0.80 | 0.04 | 0.874 | S 78% |
| 96 | 8.01 to 8.08 | 0.82 | 0.04 | 0.873 | S 78% |
| 97 | 8.05 to 8.12 | 0.77 | 0.05 | 0.871 | S 79% |
| 98 | 8.10 to 8.20 | 0.75 | 0.08 | 0.870 | S 73% |
| 99 | 8.18 to 8.24 | 0.71 | 0.09 | 0.868 | S 61% |
| 100 | 8.21 to 8.27 | 0.73 | 0.06 | 0.867 | S 64% |
| 101 | 8.24 to 8.30 | 0.78 | 0.06 | 0.866 | S 70% |
| 102 | 8.29 to 8.34 | 0.70 | 0.04 | 0.865 | S 66% |
| 103 | 8.33 to 8.41 | 0.67 | 0.05 | 0.863 | S 65% |
| 104 | 8.41 to 8.50 | 0.75 | 0.07 | 0.861 | S 71% |
| 105 | 8.46 to 8.52 | 0.72 | 0.04 | 0.859 | S 68% |
| 106 | 8.52 to 8.57 | 0.71 | 0.05 | 0.858 | S 68% |
| 107 | 8.56 to 8.63 | 0.73 | 0.04 | 0.856 | S 73% |
| 108 | 8.61 to 8.69 | 0.68 | 0.07 | 0.854 | S 68% |
| 109 | 8.65 to 8.74 | 0.66 | 0.03 | 0.853 | S 72% |
| 110 | 8.75 to 8.80 | 0.66 | 0.06 | 0.851 | S 71% |
| 111 | 8.78 to 8.86 | 0.64 | 0.02 | 0.849 | S 69% |
| 112 | 8.84 to 8.89 | 0.68 | 0.02 | 0.848 | S 70% |
| 113 | 8.89 to 9.03 | 0.71 | 0.05 | 0.845 | S 68% |
| 114 | 8.97 to 9.06 | 0.64 | 0.04 | 0.843 | S 61% |
| 115 | 9.01 to 9.17 | 0.64 | 0.02 | 0.841 | S 65% |
| 116 | 9.12 to 9.20 | 0.63 | 0.03 | 0.839 | S 64% |
| 117 | 9.17 to 9.24 | 0.65 | 0.03 | 0.837 | S 63% |
| 118 | 9.26 to 9.32 | 0.64 | 0.03 | 0.835 | S 56% |
| 119 | 9.35 to 9.44 | 0.59 | 0.03 | 0.832 | S 60% |
| 120 | 9.39 to 9.46 | 0.69 | 0.03 | 0.830 | S 53% |
| 121 | 9.43 to 9.48 | 0.65 | 0.03 | 0.829 | S 53% |
| 122 | 9.55 to 9.62 | 0.65 | 0.06 | 0.825 | S 54% |
| 123 | 9.57 to 9.65 | 0.60 | 0.06 | 0.824 | S 55% |
| 124 | 9.61 to 9.68 | 0.64 | 0.05 | 0.823 | S 56% |
| 125 | 9.67 to 9.73 | 0.64 | 0.06 | 0.822 | S 55% |
| 126 | 9.71 to 9.77 | 0.65 | 0.04 | 0.820 | S 52% |
| 127 | 9.77 to 9.84 | 0.59 | 0.03 | 0.818 | S 59% |
| 128 | 9.82 to 9.90 | 0.58 | 0.03 | 0.816 | S 61% |
| 129 | 9.88 to 9.93 | 0.57 | 0.05 | 0.814 | S 65% |
| 130 | 9.92 to 9.99 | 0.57 | 0.02 | 0.813 | S 50% |
| 131 | 9.97 to 10.03 | 0.53 | 0.02 | 0.811 | S 52% |
| 132 | 10.07 to 10.12 | 0.53 | 0.04 | 0.808 | S 58% |
| 133 | 10.10 to 10.14 | 0.53 | 0.04 | 0.807 | S 58% |
| 134 | 10.16 to 10.23 | 0.56 | 0.02 | 0.805 | S 65% |
| 135 | 10.22 to 10.29 | 0.54 | 0.02 | 0.803 | S 62% |
| 136 | 10.31 to 10.37 | 0.53 | 0.03 | 0.800 | S 63% |
| 137 | 10.38 to 10.45 | 0.53 | 0.03 | 0.798 | S 65% |
| 138 | 10.45 to 10.50 | 0.65 | 0.02 | 0.796 | S 63% |
| 139 | 10.54 to 10.59 | 0.62 | 0.02 | 0.793 | S 68% |
| 140 | 10.64 to 10.74 | 0.61 | 0.02 | 0.788 | S 65% |
| 141 | 10.75 to 10.84 | 0.68 | 0.03 | 0.784 | S 65% |
| 142 | 10.81 to 10.90 | 0.62 | 0.03 | 0.783 | S 60% |
| 143 | 10.86 to 10.99 | 0.65 | 0.02 | 0.780 | S 63% |
| 144 | 10.99 to 11.03 | 0.63 | 0.04 | 0.777 | S 62% |
| 145 | 11.03 to 11.12 | 0.62 | 0.04 | 0.775 | S 71% |
| 146 | 11.12 to 11.18 | 0.61 | 0.04 | 0.772 | S 74% |
| 147 | 11.20 to 11.27 | 0.58 | 0.02 | 0.769 | S 67% |
| 148 | 11.27 to 11.34 | 0.51 | 0.06 | 0.767 | S 63% |
| 149 | 11.38 to 11.50 | 0.52 | 0.06 | 0.763 | S 61% |
| 150 | 11.53 to 11.67 | 0.55 | 0.01 | 0.757 | S 72% |
| 151 | 11.64 to 11.80 | 0.44 | 0.03 | 0.752 | S 62% |
| 152 | 11.79 to 11.93 | 0.39 | 0.01 | 0.747 | S 62% |
| 153 | 12.24 to 12.32 | 0.43 | 0.00 | 0.732 | S 56% |
| 154 | 12.66 to 12.69 | 0.47 | 0.04 | 0.718 | S 58% |
| 155 | 12.73 to 12.78 | 0.45 | 0.06 | 0.715 | S 57% |
| 156 | 12.87 to 12.95 | 0.30 | 0.03 | 0.710 | S 53% |
| 157 | 13.04 to 13.05 | 0.16 | 0.01 | 0.704 | P 49% |
| 158 | 13.74 to 13.76 | 0.17 | 0.00 | 0.678 | P 50% |
| 159 | 14.18 to 14.22 | 0.21 | 0.00 | 0.662 | S 49% |
| 160 | 14.42 to 14.44 | 0.38 | 0.00 | 0.653 | P 54% |
| 161 | 16.48 to 16.49 | −0.04 | 0.00 | 0.578 | S 97% |
| 162 | 16.51 to 16.52 | −0.03 | 0.00 | 0.576 | S 99% |
| 163 | 16.62 to 16.65 | 0.02 | 0.00 | 0.572 | S 99% |
| 164 | 16.73 to 16.78 | 0.02 | 0.00 | 0.567 | S 99% |
| 165 | 16.81 to 16.82 | −0.10 | 0.00 | 0.565 | S 99% |
| 166 | 16.90 to 16.93 | 0.05 | 0.00 | 0.562 | S 99% |
| 167 | 17.02 to 17.05 | 0.03 | 0.00 | 0.557 | S 99% |
| 168 | 17.12 to 17.15 | 0.01 | 0.00 | 0.554 | S 98% |

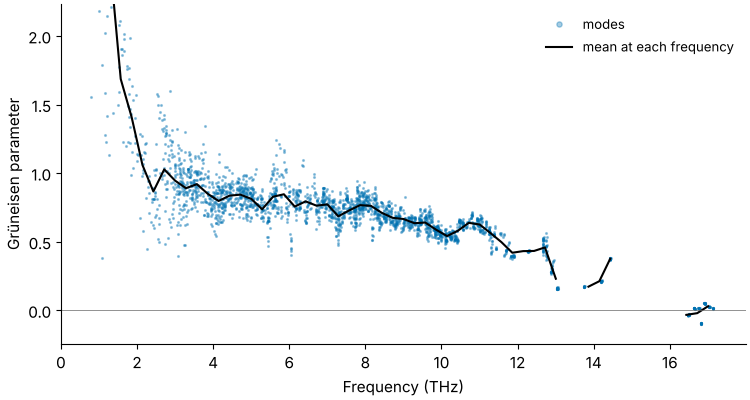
The volume Grüneisen parameters of 2,500 modes of ordering F3-1 picked at random from the mesh, of which 20 lie outside the plot. A positive one softens as the crystal swells. Modes with a negative one hold 1.2% of the heat capacity at 300 K.

#### Expansion to first order

Warming at a fixed cell builds up a thermal pressure, positive in compression, whose slope with temperature is Σ c·γᵢ/V over the modes, where c is a mode's heat capacity. Letting the cell yield turns that into α = S·Σ c·γ/V. At 300 K, Cv = 2.6112 k per atom and V = 19.595 Å³ per atom, so Cv/V = 1.8398 MPa/K.

| Direction | γ, weighted by heat capacity | Thermal pressure's slope (MPa/K) | α (10⁻⁶/K) |
| --- | --- | --- | --- |
| xx | 0.819 | 1.507 | 13.23 |
| yy | 0.710 | 1.306 | 13.93 |
| zz | 0.759 | 1.396 | 12.73 |
| yz | −0.192 | −0.352 | 6.66 |
| xz | −0.029 | −0.052 | −3.36 |
| xy | −0.005 | −0.009 | −3.34 |

The first three add up to a volume coefficient of 39.9×10⁻⁶/K, and the shears are engineering strains. The tensor's principal values are 9.9, 12.1, 17.9×10⁻⁶/K. Zero-point motion alone swells the static cell by 0.61% in volume. The heat capacity at constant pressure adds T·V·α·C·α, which is 0.0229 k per atom at 300 K.

| T (K) | γ = αBV/Cv | α along a (10⁻⁶/K) | along b | along c | α volume | Volume over the static one (%) | Cp (J/(K mol of atoms)) |
| --- | --- | --- | --- | --- | --- | --- | --- |
| 30 | 1.590 | 1.16 | 2.07 | 1.99 | 5.79 | 0.614 | 1.316 |
| 40 | 1.291 | 2.11 | 2.98 | 2.90 | 8.76 | 0.621 | 2.454 |
| 50 | 1.128 | 3.15 | 3.88 | 3.81 | 11.78 | 0.631 | 3.779 |
| 75 | 0.924 | 5.62 | 6.05 | 5.97 | 18.82 | 0.670 | 7.373 |
| 100 | 0.828 | 7.64 | 7.86 | 7.76 | 24.56 | 0.724 | 10.752 |
| 125 | 0.773 | 9.19 | 9.26 | 9.11 | 28.90 | 0.791 | 13.559 |
| 150 | 0.738 | 10.34 | 10.29 | 10.11 | 32.09 | 0.868 | 15.774 |
| 200 | 0.698 | 11.84 | 11.61 | 11.36 | 36.17 | 1.039 | 18.828 |
| 250 | 0.677 | 12.70 | 12.35 | 12.07 | 38.49 | 1.227 | 20.700 |
| 300 | 0.664 | 13.22 | 12.81 | 12.50 | 39.89 | 1.423 | 21.901 |
| 350 | 0.656 | 13.56 | 13.10 | 12.77 | 40.79 | 1.625 | 22.711 |
| 400 | 0.650 | 13.79 | 13.30 | 12.96 | 41.40 | 1.830 | 23.282 |
| 450 | 0.647 | 13.95 | 13.44 | 13.09 | 41.83 | 2.038 | 23.703 |
| 500 | 0.644 | 14.07 | 13.54 | 13.18 | 42.14 | 2.248 | 24.023 |
| 600 | 0.640 | 14.22 | 13.67 | 13.31 | 42.55 | 2.672 | 24.478 |
| 700 | 0.638 | 14.32 | 13.76 | 13.39 | 42.81 | 3.099 | 24.790 |
| 800 | 0.636 | 14.38 | 13.81 | 13.44 | 42.98 | 3.528 | 25.023 |
| 900 | 0.635 | 14.43 | 13.85 | 13.47 | 43.09 | 3.958 | 25.208 |
| 1000 | 0.634 | 14.46 | 13.87 | 13.50 | 43.18 | 4.390 | 25.363 |

Under 30 K the mesh is too coarse for the few modes that count.

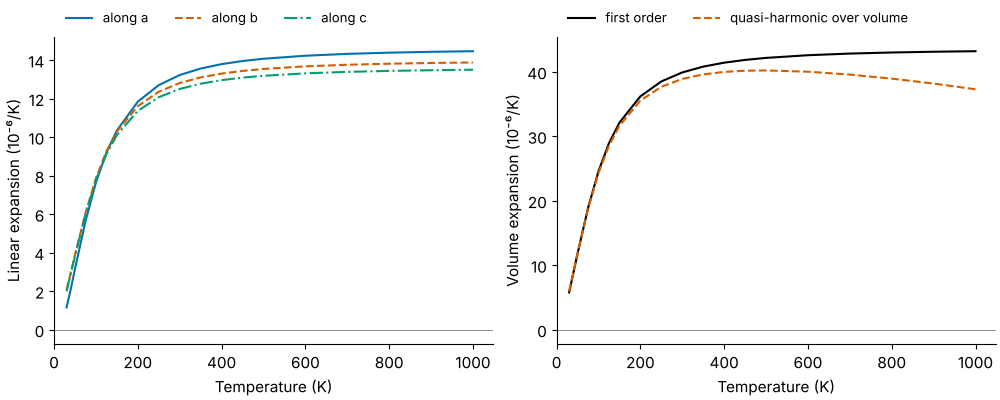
The coefficients of thermal expansion of ordering F3-1, along the conventional cell's axes to first order (left) and of its volume (right). The quasi-harmonic curve ends where its least free energy leaves the volumes in the fit, or at 1,000 K.

#### The quasi-harmonic approximation over volume

At each of these volumes the cell's shape and the atoms were relaxed in the static potential, and the phonons were calculated again. Energies are in meV per atom, the static one being measured from the static minimum.

| Change (%) | Volume (Å³/atom) | Static energy | Static pressure (GPa) | Lowest mode (THz) | Mean (THz) | Phonons' free energy at 0 K | 300 K | 600 K | 900 K | In the fit |
| --- | --- | --- | --- | --- | --- | --- | --- | --- | --- | --- |
| −3.5 | 18.909 | 2.63 | 1.311 | 0.27 | 7.739 | 48.01 | 12.56 | −91.15 | −233.55 | yes |
| −2.0 | 19.203 | 0.81 | 0.688 | 0.26 | 7.672 | 47.59 | 11.64 | −92.86 | −236.08 | yes |
| −1.0 | 19.399 | 0.19 | 0.325 | 0.25 | 7.631 | 47.34 | 11.06 | −93.94 | −237.69 | yes |
| 0.0 | 19.595 | 0.00 | 0.000 | 0.24 | 7.593 | 47.10 | 10.51 | −94.97 | −239.21 | yes |
| 1.0 | 19.791 | 0.18 | −0.288 | 0.24 | 7.558 | 46.88 | 10.00 | −95.94 | −240.64 | yes |
| 2.0 | 19.987 | 0.69 | −0.541 | 0.23 | 7.526 | 46.68 | 9.52 | −96.85 | −241.99 | yes |
| 3.5 | 20.281 | 1.99 | −0.859 | 0.21 | 7.483 | 46.42 | 8.86 | −98.10 | −243.84 | yes |
| 5.0 | 20.575 | 3.80 | −1.105 | 0.19 | 7.447 | 46.20 | 8.27 | −99.21 | −245.49 | yes |
| 7.0 | 20.967 | 6.80 | −1.333 | 0.16 | 7.410 | 45.97 | 7.63 | −100.43 | −247.30 | yes |
| 9.5 | 21.457 | 11.13 | −1.471 | 0.12 | 7.382 | 45.80 | 7.05 | −101.54 | −248.96 | yes |

The static energy is fitted by a third-order Birch–Murnaghan curve, which gives the calculated pressures within 0.03 GPa, and the phonons' free energy by a parabola, which misses it at 300 K by at most 0.018 meV per atom. Their sum F is least at the equilibrium volume. There B = V·∂²F/∂V², α = (∂s/∂V)/B with s the entropy, and Cp = Cv + T·V·B·α².

| T (K) | Volume (Å³/atom) | B (GPa) | α volume (10⁻⁶/K) | The same to first order | Cp (J/(K mol of atoms)) |
| --- | --- | --- | --- | --- | --- |
| 0 | 19.7080 | 30.1 | 0.0 | 0.0 | 0.000 |
| 50 | 19.7131 | 30.0 | 11.8 | 11.8 | 3.812 |
| 75 | 19.7207 | 29.9 | 18.7 | 18.8 | 7.418 |
| 100 | 19.7309 | 29.8 | 24.3 | 24.6 | 10.799 |
| 125 | 19.7443 | 29.6 | 28.5 | 28.9 | 13.605 |
| 150 | 19.7589 | 29.5 | 31.6 | 32.1 | 15.814 |
| 200 | 19.7927 | 29.2 | 35.5 | 36.2 | 18.854 |
| 250 | 19.8290 | 28.9 | 37.7 | 38.5 | 20.711 |
| 300 | 19.8665 | 28.6 | 38.9 | 39.9 | 21.897 |
| 350 | 19.9060 | 28.3 | 39.6 | 40.8 | 22.691 |
| 400 | 19.9455 | 28.1 | 40.0 | 41.4 | 23.247 |
| 450 | 19.9856 | 27.8 | 40.2 | 41.8 | 23.650 |
| 500 | 20.0258 | 27.5 | 40.2 | 42.1 | 23.953 |
| 600 | 20.1060 | 27.1 | 40.0 | 42.6 | 24.372 |
| 700 | 20.1862 | 26.7 | 39.6 | 42.8 | 24.642 |
| 800 | 20.2658 | 26.4 | 38.9 | 43.0 | 24.828 |
| 900 | 20.3442 | 26.1 | 38.2 | 43.1 | 24.962 |
| 1000 | 20.4206 | 25.9 | 37.3 | 43.2 | 25.061 |

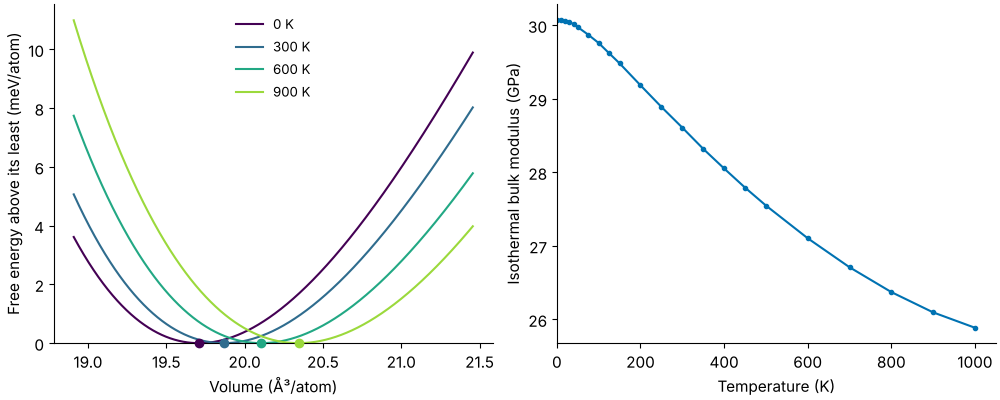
The fitted quasi-harmonic free energy of ordering F3-1 against volume, each curve measured from its own lowest value, with a dot on each minimum that lies inside the range (left). The bulk modulus is the curvature at the minimum (right).

#### Error bars

The first-order calculation was repeated with a supercell of 896 atoms, a mesh of 6×4×4 and strains of ±1.0%. Its lowest mode is 0.35 THz. At 300 K the two runs give the following.

| Run | α along a (10⁻⁶/K) | along b | along c | α volume | γ = αBV/Cv | Static B (GPa) | Cp (J/(K mol of atoms)) | Entropy (J/(K mol of atoms)) |
| --- | --- | --- | --- | --- | --- | --- | --- | --- |
| Main | 13.22 | 12.81 | 12.50 | 39.89 | 0.66 | 30.64 | 21.90 | 25.13 |
| Repeated | 13.25 | 12.90 | 12.47 | 39.61 | 0.66 | 30.71 | 21.90 | 25.13 |

The fit over volume was repeated without an outer volume.

| Fit | B (GPa) | α volume (10⁻⁶/K) |
| --- | --- | --- |
| All volumes | 28.61 | 38.88 |
| Without the smallest | 28.91 | 38.75 |
| Without the largest | 28.48 | 39.07 |

| Value | Source | Arithmetic | Change |
| --- | --- | --- | --- |
| Volume expansion, first order (10⁻⁶/K) | supercell, mesh and strain | 39.61 − 39.89 | −0.28 |
| Volume expansion, first order (10⁻⁶/K) | the two theories | 38.88 − 39.89 | −1.01 |
| Volume expansion, quasi-harmonic over volume (10⁻⁶/K) | the two theories | 39.89 − 38.88 | 1.01 |
| Volume expansion, quasi-harmonic over volume (10⁻⁶/K) | the fit's range | 39.07 − 38.88 | 0.19 |
| Grüneisen parameter, αBV/Cv | supercell, mesh and strain | 0.66 − 0.66 | 0.00 |
| Grüneisen parameter, αBV/Cv | the two theories | −1.01 × 0.0167, which is BV/Cv in 10⁶ K | −0.02 |
| Cp (J/(K mol of atoms)) | supercell, mesh and strain | 21.90 − 21.90 | 0.00 |
| Cp (J/(K mol of atoms)) | the expansion's bar | 2 × 1.05/39.89 × 0.19, which is Cp − Cv | 0.01 |
| Vibrational entropy (J/(K mol of atoms)) | supercell, mesh and strain | 25.13 − 25.13 | 0.00 |
| Static bulk modulus (GPa) | supercell, mesh and strain | 30.71 − 30.64 | 0.07 |
| Bulk modulus, quasi-harmonic over volume (GPa) | the fit's range | 28.91 − 28.61 | 0.30 |

A value's bar is the root of the sum of the squares of its changes, and at least one in the last place that is printed.

### Ordering F3-28

The ordering (P1, 56 atoms) was taken from DFT and relaxed again in the learned potential, since phonons need a structure at rest in the forces that are used. Its volume went from 19.893 to 19.574 Å³ per atom, a change of −1.6%, and the furthest that an atom moved within the cell was 0.042 Å. The conventional cell is then a = 10.078, b = 11.139 and c = 11.148 Å, with α = 75.3°, β = 70.1° and γ = 70.6°.

The force constants come from moving each of the 56 atoms of the primitive cell by ±0.02 Å along three axes, in a supercell of 2184 atoms whose shortest repeat is 36.2 Å. On a mesh of 8×6×6 wave vectors, which avoids Γ, the frequencies reach 17.16 THz and average 7.59 THz. The lowest is 0.24 THz, so none is imaginary.

The mesh's modes are spread as follows, per atom of the crystal. Each mode is divided among the elements by their shares of its kinetic energy.

| Frequency (THz) | All | Ti | P | S | Cl | Nb | V | Ta |
| --- | --- | --- | --- | --- | --- | --- | --- | --- |
| 0.00 to 0.57 | 0.0021 | 0.0003 | 0.0001 | 0.0009 | 0.0002 | 0.0002 | 0.0001 | 0.0003 |
| 0.57 to 1.14 | 0.0202 | 0.0030 | 0.0006 | 0.0086 | 0.0024 | 0.0014 | 0.0009 | 0.0033 |
| 1.14 to 1.72 | 0.0461 | 0.0065 | 0.0013 | 0.0200 | 0.0051 | 0.0032 | 0.0018 | 0.0082 |
| 1.72 to 2.29 | 0.0587 | 0.0081 | 0.0017 | 0.0250 | 0.0070 | 0.0039 | 0.0024 | 0.0106 |
| 2.29 to 2.86 | 0.0812 | 0.0113 | 0.0031 | 0.0332 | 0.0113 | 0.0048 | 0.0036 | 0.0140 |
| 2.86 to 3.43 | 0.1642 | 0.0254 | 0.0042 | 0.0777 | 0.0231 | 0.0084 | 0.0069 | 0.0186 |
| 3.43 to 4.01 | 0.1741 | 0.0321 | 0.0039 | 0.0778 | 0.0280 | 0.0110 | 0.0091 | 0.0122 |
| 4.01 to 4.58 | 0.1820 | 0.0342 | 0.0037 | 0.0868 | 0.0276 | 0.0132 | 0.0076 | 0.0089 |
| 4.58 to 5.15 | 0.1462 | 0.0287 | 0.0025 | 0.0563 | 0.0416 | 0.0068 | 0.0072 | 0.0031 |
| 5.15 to 5.72 | 0.1509 | 0.0217 | 0.0063 | 0.0561 | 0.0485 | 0.0043 | 0.0114 | 0.0025 |
| 5.72 to 6.29 | 0.1117 | 0.0108 | 0.0039 | 0.0432 | 0.0503 | 0.0008 | 0.0023 | 0.0004 |
| 6.29 to 6.87 | 0.1595 | 0.0093 | 0.0088 | 0.0691 | 0.0683 | 0.0009 | 0.0025 | 0.0006 |
| 6.87 to 7.44 | 0.1720 | 0.0095 | 0.0047 | 0.1121 | 0.0399 | 0.0012 | 0.0029 | 0.0015 |
| 7.44 to 8.01 | 0.2107 | 0.0130 | 0.0021 | 0.1635 | 0.0157 | 0.0037 | 0.0082 | 0.0044 |
| 8.01 to 8.58 | 0.2003 | 0.0209 | 0.0018 | 0.1428 | 0.0167 | 0.0043 | 0.0109 | 0.0029 |
| 8.58 to 9.15 | 0.1844 | 0.0244 | 0.0020 | 0.1255 | 0.0147 | 0.0042 | 0.0079 | 0.0057 |
| 9.15 to 9.73 | 0.1819 | 0.0427 | 0.0012 | 0.1050 | 0.0121 | 0.0088 | 0.0074 | 0.0047 |
| 9.73 to 10.30 | 0.1823 | 0.0390 | 0.0020 | 0.1076 | 0.0102 | 0.0126 | 0.0086 | 0.0023 |
| 10.30 to 10.87 | 0.1059 | 0.0216 | 0.0006 | 0.0719 | 0.0026 | 0.0056 | 0.0025 | 0.0011 |
| 10.87 to 11.44 | 0.1084 | 0.0271 | 0.0008 | 0.0734 | 0.0020 | 0.0032 | 0.0012 | 0.0008 |
| 11.44 to 12.02 | 0.0714 | 0.0208 | 0.0005 | 0.0440 | 0.0006 | 0.0042 | 0.0006 | 0.0008 |
| 12.02 to 12.59 | 0.0288 | 0.0064 | 0.0065 | 0.0153 | 0.0002 | 0.0000 | 0.0005 | 0.0000 |
| 12.59 to 13.16 | 0.0605 | 0.0099 | 0.0180 | 0.0316 | 0.0004 | 0.0001 | 0.0004 | 0.0000 |
| 13.16 to 13.73 | 0.0179 | 0.0003 | 0.0090 | 0.0084 | 0.0001 | 0.0001 | 0.0001 | 0.0000 |
| 13.73 to 14.30 | 0.0179 | 0.0001 | 0.0088 | 0.0087 | 0.0001 | 0.0000 | 0.0002 | 0.0000 |
| 14.30 to 14.88 | 0.0179 | 0.0001 | 0.0091 | 0.0085 | 0.0000 | 0.0000 | 0.0001 | 0.0000 |
| 16.02 to 16.59 | 0.0179 | 0.0001 | 0.0000 | 0.0177 | 0.0000 | 0.0000 | 0.0000 | 0.0001 |
| 16.59 to 17.17 | 0.1250 | 0.0012 | 0.0000 | 0.1234 | 0.0000 | 0.0003 | 0.0000 | 0.0001 |

#### Heat capacity and entropy

With x = hν/kT, a mode adds k·x²eˣ/(eˣ − 1)² to the heat capacity, k[x/(eˣ − 1) − ln(1 − e⁻ˣ)] to the entropy, and hν/2 + kT ln(1 − e⁻ˣ) to the free energy. These are averaged over the mesh, and given per atom. The mean square frequency is 70.59 THz², which corresponds to a Debye temperature of (h/k)·√(5⟨ν²⟩/3) = 521 K.

| T (K) | Free energy (meV) | Energy (meV) | Entropy (k) | Cv (k) | Cv (J/(g K)) |
| --- | --- | --- | --- | --- | --- |
| 0 | 47.06 | 47.06 | 0.0000 | 0.0000 | 0.0000 |
| 30 | 47.01 | 47.18 | 0.0646 | 0.1596 | 0.0309 |
| 40 | 46.93 | 47.37 | 0.1286 | 0.2969 | 0.0575 |
| 50 | 46.79 | 47.70 | 0.2116 | 0.4562 | 0.0883 |
| 75 | 46.06 | 49.14 | 0.4777 | 0.8874 | 0.1719 |
| 100 | 44.70 | 51.50 | 0.7897 | 1.2919 | 0.2502 |
| 125 | 42.64 | 54.66 | 1.1154 | 1.6273 | 0.3152 |
| 150 | 39.89 | 58.46 | 1.4365 | 1.8911 | 0.3663 |
| 200 | 32.39 | 67.45 | 2.0345 | 2.2530 | 0.4364 |
| 250 | 22.46 | 77.67 | 2.5628 | 2.4726 | 0.4789 |
| 300 | 10.40 | 88.65 | 3.0268 | 2.6117 | 0.5058 |
| 350 | −3.54 | 100.11 | 3.4368 | 2.7039 | 0.5237 |
| 400 | −19.15 | 111.91 | 3.8022 | 2.7675 | 0.5360 |
| 450 | −36.26 | 123.93 | 4.1310 | 2.8130 | 0.5448 |
| 500 | −54.71 | 136.13 | 4.4292 | 2.8465 | 0.5513 |
| 600 | −95.19 | 160.87 | 4.9525 | 2.8916 | 0.5600 |
| 700 | −139.85 | 185.92 | 5.4005 | 2.9195 | 0.5655 |
| 800 | −188.11 | 211.16 | 5.7916 | 2.9379 | 0.5690 |
| 900 | −239.54 | 236.54 | 6.1384 | 2.9507 | 0.5715 |
| 1000 | −293.80 | 262.01 | 6.4498 | 2.9600 | 0.5733 |

#### Stiffness

The cell was strained by ±0.6% in each of the six Voigt directions, with shears as engineering strains, and its atoms were relaxed each time. x, y and z are the Cartesian axes in which the conventional cell's unit vectors are a = (−1.000, 0.000, −0.001), b = (−0.331, −0.153, −0.931), c = (−0.340, −0.941, 0.004). Stresses are in GPa, and positive in tension.

| Strain | xx | yy | zz | yz | xz | xy | Energy (meV/atom) | Largest shift (Å) |
| --- | --- | --- | --- | --- | --- | --- | --- | --- |
| +xx | 0.507 | 0.074 | 0.081 | −0.003 | −0.008 | −0.022 | 0.190 | 0.019 |
| −xx | −0.541 | −0.079 | −0.086 | 0.002 | 0.010 | 0.026 | 0.198 | 0.019 |
| +yy | 0.074 | 0.346 | 0.202 | −0.116 | −0.012 | 0.031 | 0.131 | 0.025 |
| −yy | −0.081 | −0.381 | −0.208 | 0.113 | 0.012 | −0.038 | 0.140 | 0.024 |
| +zz | 0.081 | 0.200 | 0.438 | −0.155 | 0.037 | −0.006 | 0.165 | 0.023 |
| −zz | −0.087 | −0.210 | −0.471 | 0.152 | −0.044 | 0.004 | 0.173 | 0.023 |
| +yz | −0.003 | −0.116 | −0.156 | 0.211 | 0.001 | −0.006 | 0.080 | 0.009 |
| −yz | 0.002 | 0.113 | 0.150 | −0.210 | −0.002 | 0.006 | 0.079 | 0.009 |
| +xz | −0.010 | −0.013 | 0.040 | 0.000 | 0.151 | −0.044 | 0.055 | 0.011 |
| −xz | 0.008 | 0.011 | −0.042 | −0.002 | −0.152 | 0.046 | 0.056 | 0.011 |
| +xy | −0.025 | 0.033 | −0.006 | −0.007 | −0.043 | 0.133 | 0.051 | 0.012 |
| −xy | 0.022 | −0.036 | 0.005 | 0.005 | 0.046 | −0.132 | 0.051 | 0.013 |

Each column of the stiffness is the difference between two such stresses over 0.012. So C₁₁ = (0.507 − (−0.541))/0.012 = 87.4 GPa. Making the matrix symmetric and giving it the relaxed structure's symmetry changes no entry by more than 0.1 GPa.

| C (GPa) | xx | yy | zz | yz | xz | xy |
| --- | --- | --- | --- | --- | --- | --- |
| xx | 87.4 | 12.8 | 14.0 | −0.4 | −1.5 | −3.9 |
| yy | 12.8 | 60.6 | 34.1 | −19.1 | −2.0 | 5.8 |
| zz | 14.0 | 34.1 | 75.8 | −25.6 | 6.8 | −0.9 |
| yz | −0.4 | −19.1 | −25.6 | 35.1 | 0.2 | −1.0 |
| xz | −1.5 | −2.0 | 6.8 | 0.2 | 25.2 | −7.5 |
| xy | −3.9 | 5.8 | −0.9 | −1.0 | −7.5 | 22.1 |

Its least eigenvalue is 15.1 GPa, so it resists every strain. Its inverse is the compliance S, and one over the sum of S's upper left nine entries is the static bulk modulus under even pressure, 30.9 GPa.

#### Grüneisen parameters

The force constants were calculated again in each of the twelve strained cells. A mode with eigenvector e and angular frequency ω then has γᵢ = −⟨e|∂D/∂εᵢ|e⟩/(2ω²) = −∂ln ω/∂εᵢ, where D is the dynamical matrix, and its volume parameter is the mean of γ along x, y and z. The optical modes at Γ are these. Modes within 0.005 THz share their mean. No separate long-range electric term is added to the phonons, so the splitting of longitudinal from transverse optical modes is missing at Γ and rough near it.

| Mode | THz | Mostly | γ xx | γ yy | γ zz | γ volume |
| --- | --- | --- | --- | --- | --- | --- |
| 4 | 1.90 | S 52% | 2.40 | 1.08 | 1.14 | 1.54 |
| 5 | 1.99 | S 40% | 1.40 | 1.46 | 1.07 | 1.31 |
| 6 | 2.02 | S 36% | 0.55 | 1.12 | 0.86 | 0.84 |
| 7 | 2.14 | S 39% | 0.61 | 0.89 | 0.84 | 0.78 |
| 8 | 2.28 | S 35% | 0.59 | −0.33 | −0.63 | −0.13 |
| 9 | 2.36 | S 39% | 0.47 | 0.52 | 0.69 | 0.56 |
| 10 | 2.51 | S 45% | 1.09 | 1.00 | 0.61 | 0.90 |
| 11 | 2.58 | S 53% | 2.62 | 1.18 | 0.80 | 1.53 |
| 12 | 2.61 | S 51% | 1.35 | 0.52 | 0.20 | 0.69 |
| 13 | 2.75 | S 45% | 0.57 | 0.57 | 0.79 | 0.64 |
| 14 | 2.83 | S 48% | 0.69 | 0.40 | 0.65 | 0.58 |
| 15 | 3.07 | S 42% | 0.57 | 0.49 | 0.66 | 0.58 |
| 16 | 3.09 | S 56% | 1.17 | 0.40 | 0.26 | 0.61 |
| 17 | 3.17 | S 62% | 1.65 | 0.68 | 0.78 | 1.04 |
| 18 | 3.21 | S 63% | 0.98 | 0.51 | 0.40 | 0.63 |
| 19 | 3.22 | S 36% | 1.06 | 0.74 | 0.54 | 0.78 |
| 20 | 3.33 | S 46% | 1.45 | 0.61 | 0.73 | 0.93 |
| 21 | 3.39 | S 44% | 1.05 | 0.61 | 0.54 | 0.73 |
| 22 | 3.46 | S 43% | 1.83 | 0.24 | 0.18 | 0.75 |
| 23 | 3.51 | S 37% | 0.50 | 0.59 | 0.53 | 0.54 |
| 24 | 3.61 | S 42% | 0.87 | 0.71 | 0.72 | 0.77 |
| 25 | 3.66 | S 38% | 1.03 | 0.75 | 0.87 | 0.88 |
| 26 | 3.79 | S 34% | 1.07 | 0.57 | 0.58 | 0.74 |
| 27 | 3.87 | S 54% | 0.92 | 0.81 | 0.95 | 0.89 |
| 28 | 3.90 | S 40% | 2.19 | 0.45 | 0.31 | 0.98 |
| 29 | 3.93 | S 39% | 1.30 | 0.36 | 0.40 | 0.69 |
| 30 | 3.96 | S 35% | 1.68 | 0.73 | 0.61 | 1.01 |
| 31 | 4.03 | S 54% | 1.35 | 0.96 | 0.43 | 0.91 |
| 32 | 4.07 | S 39% | 1.46 | 0.53 | 0.83 | 0.94 |
| 33 | 4.10 | S 44% | 1.27 | 0.86 | 0.91 | 1.01 |
| 34 | 4.20 | S 52% | 1.68 | 0.54 | 0.77 | 0.99 |
| 35 | 4.24 | S 51% | 1.02 | 1.01 | 0.69 | 0.91 |
| 36 | 4.28 | S 54% | 1.56 | 0.71 | 0.67 | 0.98 |
| 37 | 4.35 | S 47% | 1.03 | 0.72 | 0.61 | 0.79 |
| 38 | 4.39 | S 52% | 0.75 | 0.67 | 0.75 | 0.73 |
| 39 | 4.47 | S 43% | 1.19 | 0.95 | 0.32 | 0.82 |
| 40 | 4.55 | S 39% | 1.24 | 0.49 | 0.71 | 0.81 |
| 41 | 4.63 | S 46% | 1.12 | 0.66 | 0.88 | 0.89 |
| 42 | 4.68 | Cl 36% | 0.66 | 1.01 | 0.65 | 0.77 |
| 43 | 4.76 | S 42% | 1.14 | 0.71 | 0.96 | 0.94 |
| 44 | 4.81 | Cl 50% | 1.43 | 0.50 | 0.74 | 0.89 |
| 45 | 4.89 | S 33% | 0.65 | 0.68 | 1.01 | 0.78 |
| 46 | 4.93 | S 39% | 1.06 | 0.83 | 0.59 | 0.83 |
| 47 | 4.96 | S 41% | 0.93 | 0.91 | 0.98 | 0.94 |
| 48 | 5.02 | S 53% | 0.96 | 0.84 | 0.65 | 0.82 |
| 49 | 5.17 | S 36% | 0.95 | 0.66 | 0.41 | 0.67 |
| 50 | 5.24 | S 34% | 0.94 | 0.66 | 0.76 | 0.78 |
| 51 | 5.33 | S 39% | 1.01 | 0.55 | 0.75 | 0.77 |
| 52 | 5.39 | Cl 46% | 0.84 | 0.66 | 0.93 | 0.81 |
| 53 | 5.42 | Cl 45% | 0.83 | 0.74 | 0.78 | 0.78 |
| 54 | 5.45 | Cl 40% | 0.96 | 0.90 | 0.85 | 0.90 |
| 55 | 5.49 | S 36% | 1.17 | 0.53 | 0.50 | 0.73 |
| 56 | 5.56 | S 49% | 1.15 | 0.83 | 0.96 | 0.98 |
| 57 | 5.62 | S 37% | 1.50 | 0.43 | 0.70 | 0.87 |
| 58 | 5.67 | S 54% | 1.14 | 0.87 | 0.54 | 0.85 |
| 59 | 5.77 | S 58% | 1.10 | 0.97 | 0.97 | 1.01 |
| 60 | 5.87 | S 69% | 0.97 | 1.22 | 1.19 | 1.13 |
| 61 | 5.96 | Cl 51% | 1.21 | 0.50 | 0.75 | 0.82 |
| 62 | 6.07 | S 41% | 0.87 | 0.77 | 0.80 | 0.81 |
| 63 | 6.16 | Cl 53% | 0.30 | 0.53 | 0.35 | 0.39 |
| 64 | 6.26 | Cl 63% | 0.25 | 0.89 | 1.06 | 0.73 |
| 65 | 6.27 | Cl 45% | 0.37 | 0.51 | 0.72 | 0.53 |
| 66 | 6.37 | Cl 50% | 0.83 | 0.43 | 0.82 | 0.69 |
| 67 | 6.45 | Cl 48% | 0.56 | 0.84 | 1.07 | 0.82 |
| 68 | 6.51 | Cl 44% | 0.50 | 0.93 | 1.10 | 0.84 |
| 69 | 6.58 | Cl 56% | 0.46 | 1.01 | 1.17 | 0.88 |
| 70 | 6.63 | S 46% | 0.82 | 0.75 | 0.74 | 0.77 |
| 71 | 6.70 | Cl 50% | 0.66 | 0.51 | 0.55 | 0.57 |
| 72 | 6.78 | S 51% | 0.68 | 0.76 | 0.96 | 0.80 |
| 73 | 6.84 | S 48% | 0.45 | 0.72 | 0.96 | 0.71 |
| 74 | 6.87 | S 72% | 0.89 | 0.64 | 0.80 | 0.78 |
| 75 | 6.99 | S 66% | 0.41 | 0.71 | 0.90 | 0.68 |
| 76 | 7.12 | S 63% | 0.33 | 0.73 | 0.88 | 0.65 |
| 77 | 7.15 | S 59% | 0.64 | 0.71 | 0.99 | 0.78 |
| 78 | 7.19 | S 70% | 0.69 | 0.61 | 0.83 | 0.71 |
| 79 | 7.25 | S 62% | 0.20 | 0.83 | 1.14 | 0.72 |
| 80 | 7.34 | S 67% | 0.75 | 0.85 | 1.02 | 0.87 |
| 81 | 7.36 | S 80% | 0.65 | 0.80 | 0.93 | 0.79 |
| 82 | 7.41 | S 55% | 0.64 | 0.61 | 0.74 | 0.66 |
| 83 | 7.45 | S 81% | 0.86 | 0.82 | 0.75 | 0.81 |
| 84 | 7.45 | S 82% | 0.86 | 0.82 | 0.75 | 0.81 |
| 85 | 7.56 | S 79% | 0.50 | 0.86 | 1.00 | 0.79 |
| 86 | 7.60 | S 84% | 0.76 | 0.80 | 1.00 | 0.85 |
| 87 | 7.66 | S 78% | 0.64 | 0.93 | 1.07 | 0.88 |
| 88 | 7.69 | S 80% | 1.17 | 0.70 | 0.69 | 0.85 |
| 89 | 7.70 | S 75% | 0.43 | 0.79 | 1.11 | 0.78 |
| 90 | 7.76 | S 75% | 0.52 | 0.68 | 1.00 | 0.73 |
| 91 | 7.79 | S 74% | 0.74 | 0.55 | 0.81 | 0.70 |
| 92 | 7.86 | S 81% | 0.64 | 0.88 | 1.07 | 0.86 |
| 93 | 7.91 | S 81% | 0.71 | 0.78 | 0.86 | 0.78 |
| 94 | 7.98 | S 82% | 0.47 | 0.83 | 0.99 | 0.76 |
| 95 | 8.00 | S 82% | 0.50 | 0.77 | 1.11 | 0.79 |
| 96 | 8.05 | S 77% | 0.56 | 0.69 | 0.95 | 0.73 |
| 97 | 8.08 | S 62% | 0.47 | 0.69 | 0.71 | 0.62 |
| 98 | 8.08 | S 80% | 0.70 | 0.99 | 0.97 | 0.89 |
| 99 | 8.16 | S 50% | 0.60 | 0.60 | 0.62 | 0.60 |
| 100 | 8.27 | S 78% | 0.59 | 0.50 | 0.62 | 0.57 |
| 101 | 8.32 | S 58% | 0.58 | 0.53 | 0.74 | 0.61 |
| 102 | 8.34 | S 84% | 0.36 | 0.82 | 1.10 | 0.76 |
| 103 | 8.37 | S 58% | 0.71 | 0.59 | 0.72 | 0.67 |
| 104 | 8.50 | S 73% | 0.49 | 0.83 | 1.02 | 0.78 |
| 105 | 8.55 | S 57% | 0.71 | 0.50 | 0.67 | 0.63 |
| 106 | 8.59 | S 84% | 0.45 | 0.98 | 1.32 | 0.92 |
| 107 | 8.62 | S 75% | 0.67 | 0.76 | 0.70 | 0.71 |
| 108 | 8.72 | S 80% | 0.40 | 0.54 | 0.70 | 0.55 |
| 109 | 8.75 | S 81% | 0.36 | 0.57 | 0.70 | 0.54 |
| 110 | 8.80 | S 63% | 0.63 | 0.67 | 0.80 | 0.70 |
| 111 | 8.92 | S 77% | 0.64 | 0.75 | 0.86 | 0.75 |
| 112 | 8.94 | S 66% | 0.45 | 0.63 | 0.83 | 0.64 |
| 113 | 8.98 | S 67% | 0.72 | 0.65 | 0.78 | 0.72 |
| 114 | 9.04 | S 57% | 0.61 | 0.53 | 0.75 | 0.63 |
| 115 | 9.14 | S 61% | 0.56 | 0.64 | 0.98 | 0.73 |
| 116 | 9.19 | S 56% | 0.67 | 0.44 | 0.76 | 0.62 |
| 117 | 9.26 | S 66% | 0.46 | 0.65 | 0.81 | 0.64 |
| 118 | 9.33 | S 68% | 0.40 | 0.49 | 0.94 | 0.61 |
| 119 | 9.37 | S 51% | 0.52 | 0.56 | 0.68 | 0.58 |
| 120 | 9.49 | S 63% | 0.38 | 0.71 | 0.91 | 0.67 |
| 121 | 9.53 | S 56% | 0.34 | 0.70 | 0.93 | 0.65 |
| 122 | 9.56 | S 53% | 0.62 | 0.52 | 0.62 | 0.59 |
| 123 | 9.61 | S 58% | 0.51 | 0.55 | 0.88 | 0.64 |
| 124 | 9.65 | S 52% | 0.60 | 0.64 | 0.75 | 0.66 |
| 125 | 9.69 | S 59% | 0.40 | 0.58 | 0.69 | 0.55 |
| 126 | 9.74 | S 61% | 0.62 | 0.54 | 0.79 | 0.65 |
| 127 | 9.79 | S 53% | 0.42 | 0.55 | 0.61 | 0.52 |
| 128 | 9.83 | S 56% | 0.42 | 0.69 | 0.84 | 0.65 |
| 129 | 9.88 | S 53% | 0.57 | 0.71 | 0.68 | 0.65 |
| 130 | 9.95 | S 51% | 0.89 | 0.46 | 0.58 | 0.64 |
| 131 | 10.00 | S 67% | 0.29 | 0.82 | 0.74 | 0.62 |
| 132 | 10.03 | S 60% | 0.49 | 0.59 | 0.89 | 0.66 |
| 133 | 10.09 | S 60% | 0.46 | 0.61 | 0.64 | 0.57 |
| 134 | 10.14 | S 57% | 0.73 | 0.57 | 0.78 | 0.69 |
| 135 | 10.20 | S 63% | 0.72 | 0.45 | 0.46 | 0.54 |
| 136 | 10.23 | S 52% | 0.81 | 0.47 | 0.56 | 0.61 |
| 137 | 10.30 | S 64% | 0.51 | 0.47 | 0.45 | 0.48 |
| 138 | 10.44 | S 68% | 0.51 | 0.69 | 0.88 | 0.69 |
| 139 | 10.50 | S 68% | 0.70 | 0.45 | 0.67 | 0.61 |
| 140 | 10.60 | S 64% | 1.28 | 0.53 | 0.63 | 0.81 |
| 141 | 10.70 | S 75% | 0.91 | 0.46 | 0.49 | 0.62 |
| 142 | 10.78 | S 63% | 1.15 | 0.36 | 0.48 | 0.66 |
| 143 | 10.88 | S 64% | 0.90 | 0.44 | 0.50 | 0.61 |
| 144 | 10.99 | S 73% | 1.42 | 0.39 | 0.33 | 0.71 |
| 145 | 11.03 | S 74% | 1.60 | 0.25 | 0.21 | 0.68 |
| 146 | 11.09 | S 70% | 1.05 | 0.41 | 0.45 | 0.64 |
| 147 | 11.25 | S 73% | 0.92 | 0.31 | 0.35 | 0.53 |
| 148 | 11.33 | S 66% | 0.85 | 0.38 | 0.37 | 0.54 |
| 149 | 11.49 | S 70% | 0.92 | 0.29 | 0.39 | 0.53 |
| 150 | 11.60 | S 58% | 0.27 | 0.58 | 0.76 | 0.54 |
| 151 | 11.73 | S 57% | 0.27 | 0.48 | 0.60 | 0.45 |
| 152 | 11.81 | S 58% | 0.16 | 0.56 | 0.66 | 0.46 |
| 153 | 12.45 | S 59% | 0.33 | 0.37 | 0.48 | 0.40 |
| 154 | 12.56 | S 49% | 0.35 | 0.02 | 0.04 | 0.14 |
| 155 | 12.79 | S 53% | 0.97 | 0.06 | 0.08 | 0.37 |
| 156 | 12.85 | S 52% | 1.59 | −0.01 | 0.06 | 0.55 |
| 157 | 13.01 | S 52% | 0.80 | 0.20 | 0.34 | 0.44 |
| 158 | 13.46 | P 50% | −0.01 | 0.27 | 0.24 | 0.17 |
| 159 | 13.93 | P 49% | −0.10 | 0.21 | 0.58 | 0.23 |
| 160 | 14.65 | P 51% | −0.16 | 0.54 | 0.32 | 0.24 |
| 161 | 16.42 | S 99% | −0.13 | −0.06 | −0.03 | −0.07 |
| 162 | 16.61 | S 99% | −0.28 | 0.00 | −0.03 | −0.10 |
| 163 | 16.69 | S 98% | −0.06 | 0.04 | 0.02 | 0.00 |
| 164 | 16.73 | S 99% | 0.02 | 0.03 | 0.01 | 0.02 |
| 165 | 16.87 | S 99% | 0.09 | 0.01 | −0.01 | 0.03 |
| 166 | 16.94 | S 99% | −0.02 | 0.05 | 0.07 | 0.03 |
| 167 | 17.03 | S 98% | 0.08 | 0.00 | 0.01 | 0.03 |
| 168 | 17.16 | S 98% | −0.04 | 0.10 | 0.05 | 0.03 |

Over the whole mesh, with the branches numbered by frequency at each wave vector:

| Branch | Range (THz) | Mean γ | Its standard deviation | Heat capacity at 300 K (k) | Mostly |
| --- | --- | --- | --- | --- | --- |
| 1 | 0.24 to 1.36 | 2.91 | 0.68 | 0.998 | S 43% |
| 2 | 0.27 to 1.50 | 2.34 | 0.85 | 0.997 | S 43% |
| 3 | 0.36 to 1.67 | 2.43 | 1.03 | 0.996 | S 43% |
| 4 | 1.33 to 1.90 | 1.66 | 0.35 | 0.994 | S 43% |
| 5 | 1.57 to 2.07 | 1.31 | 0.35 | 0.993 | S 43% |
| 6 | 1.70 to 2.27 | 1.16 | 0.32 | 0.992 | S 43% |
| 7 | 1.94 to 2.34 | 1.05 | 0.31 | 0.990 | S 42% |
| 8 | 2.21 to 2.47 | 0.91 | 0.30 | 0.988 | S 39% |
| 9 | 2.32 to 2.66 | 0.82 | 0.37 | 0.987 | S 39% |
| 10 | 2.41 to 2.77 | 0.95 | 0.25 | 0.986 | S 42% |
| 11 | 2.51 to 2.88 | 1.11 | 0.17 | 0.984 | S 43% |
| 12 | 2.62 to 2.94 | 1.00 | 0.19 | 0.983 | S 42% |
| 13 | 2.77 to 3.03 | 0.90 | 0.17 | 0.982 | S 43% |
| 14 | 2.83 to 3.08 | 0.90 | 0.16 | 0.981 | S 45% |
| 15 | 2.97 to 3.13 | 0.87 | 0.15 | 0.980 | S 45% |
| 16 | 3.05 to 3.23 | 0.83 | 0.15 | 0.979 | S 46% |
| 17 | 3.11 to 3.25 | 0.87 | 0.12 | 0.979 | S 51% |
| 18 | 3.18 to 3.30 | 0.87 | 0.09 | 0.978 | S 51% |
| 19 | 3.21 to 3.37 | 0.88 | 0.10 | 0.977 | S 52% |
| 20 | 3.26 to 3.43 | 0.84 | 0.09 | 0.976 | S 46% |
| 21 | 3.32 to 3.50 | 0.84 | 0.08 | 0.976 | S 49% |
| 22 | 3.38 to 3.55 | 0.88 | 0.09 | 0.975 | S 46% |
| 23 | 3.44 to 3.63 | 0.82 | 0.13 | 0.974 | S 49% |
| 24 | 3.51 to 3.67 | 0.83 | 0.10 | 0.973 | S 46% |
| 25 | 3.54 to 3.72 | 0.85 | 0.09 | 0.972 | S 45% |
| 26 | 3.60 to 3.81 | 0.86 | 0.08 | 0.971 | S 43% |
| 27 | 3.64 to 3.87 | 0.81 | 0.09 | 0.970 | S 44% |
| 28 | 3.73 to 3.90 | 0.81 | 0.09 | 0.969 | S 44% |
| 29 | 3.82 to 3.94 | 0.76 | 0.06 | 0.968 | S 42% |
| 30 | 3.87 to 3.99 | 0.76 | 0.08 | 0.968 | S 42% |
| 31 | 3.94 to 4.04 | 0.77 | 0.08 | 0.967 | S 45% |
| 32 | 4.00 to 4.08 | 0.78 | 0.08 | 0.966 | S 46% |
| 33 | 4.04 to 4.13 | 0.79 | 0.07 | 0.965 | S 48% |
| 34 | 4.08 to 4.19 | 0.80 | 0.07 | 0.964 | S 47% |
| 35 | 4.13 to 4.24 | 0.84 | 0.08 | 0.963 | S 50% |
| 36 | 4.19 to 4.35 | 0.83 | 0.08 | 0.962 | S 49% |
| 37 | 4.26 to 4.36 | 0.80 | 0.06 | 0.961 | S 51% |
| 38 | 4.30 to 4.44 | 0.77 | 0.10 | 0.960 | S 50% |
| 39 | 4.35 to 4.49 | 0.78 | 0.08 | 0.959 | S 46% |
| 40 | 4.42 to 4.58 | 0.78 | 0.08 | 0.958 | S 44% |
| 41 | 4.46 to 4.68 | 0.78 | 0.07 | 0.957 | S 44% |
| 42 | 4.54 to 4.72 | 0.79 | 0.08 | 0.956 | S 41% |
| 43 | 4.60 to 4.77 | 0.86 | 0.08 | 0.955 | S 43% |
| 44 | 4.66 to 4.82 | 0.81 | 0.05 | 0.953 | S 36% |
| 45 | 4.75 to 4.90 | 0.82 | 0.07 | 0.952 | S 40% |
| 46 | 4.81 to 4.96 | 0.78 | 0.07 | 0.951 | S 36% |
| 47 | 4.86 to 5.00 | 0.82 | 0.09 | 0.950 | S 38% |
| 48 | 4.95 to 5.08 | 0.85 | 0.07 | 0.948 | S 40% |
| 49 | 5.01 to 5.20 | 0.80 | 0.07 | 0.946 | Cl 36% |
| 50 | 5.10 to 5.25 | 0.81 | 0.08 | 0.945 | S 37% |
| 51 | 5.16 to 5.32 | 0.80 | 0.06 | 0.943 | S 35% |
| 52 | 5.23 to 5.39 | 0.83 | 0.06 | 0.941 | S 34% |
| 53 | 5.37 to 5.47 | 0.81 | 0.07 | 0.940 | S 34% |
| 54 | 5.43 to 5.60 | 0.81 | 0.09 | 0.938 | Cl 39% |
| 55 | 5.49 to 5.64 | 0.82 | 0.08 | 0.936 | S 38% |
| 56 | 5.56 to 5.70 | 0.83 | 0.06 | 0.935 | S 40% |
| 57 | 5.62 to 5.72 | 0.86 | 0.05 | 0.934 | S 41% |
| 58 | 5.67 to 5.82 | 0.79 | 0.17 | 0.933 | S 39% |
| 59 | 5.75 to 5.89 | 0.90 | 0.11 | 0.931 | S 46% |
| 60 | 5.80 to 5.93 | 0.88 | 0.22 | 0.929 | S 48% |
| 61 | 5.95 to 6.03 | 0.75 | 0.07 | 0.927 | Cl 42% |
| 62 | 6.04 to 6.10 | 0.80 | 0.04 | 0.925 | S 43% |
| 63 | 6.13 to 6.23 | 0.62 | 0.17 | 0.923 | Cl 56% |
| 64 | 6.25 to 6.35 | 0.77 | 0.06 | 0.920 | Cl 64% |
| 65 | 6.27 to 6.37 | 0.62 | 0.05 | 0.919 | Cl 41% |
| 66 | 6.37 to 6.43 | 0.80 | 0.08 | 0.917 | Cl 47% |
| 67 | 6.42 to 6.51 | 0.88 | 0.05 | 0.915 | Cl 51% |
| 68 | 6.48 to 6.56 | 0.87 | 0.09 | 0.914 | S 50% |
| 69 | 6.53 to 6.62 | 0.84 | 0.07 | 0.913 | Cl 46% |
| 70 | 6.62 to 6.72 | 0.81 | 0.09 | 0.910 | S 44% |
| 71 | 6.70 to 6.77 | 0.77 | 0.08 | 0.909 | Cl 44% |
| 72 | 6.77 to 6.84 | 0.82 | 0.05 | 0.907 | S 50% |
| 73 | 6.81 to 6.91 | 0.80 | 0.05 | 0.905 | S 58% |
| 74 | 6.86 to 6.97 | 0.76 | 0.03 | 0.904 | S 61% |
| 75 | 6.98 to 7.06 | 0.71 | 0.05 | 0.901 | S 63% |
| 76 | 7.04 to 7.14 | 0.74 | 0.05 | 0.899 | S 72% |
| 77 | 7.10 to 7.19 | 0.77 | 0.05 | 0.898 | S 66% |
| 78 | 7.19 to 7.29 | 0.69 | 0.04 | 0.896 | S 62% |
| 79 | 7.24 to 7.31 | 0.73 | 0.04 | 0.894 | S 65% |
| 80 | 7.30 to 7.37 | 0.78 | 0.06 | 0.893 | S 70% |
| 81 | 7.34 to 7.38 | 0.77 | 0.06 | 0.892 | S 65% |
| 82 | 7.37 to 7.45 | 0.72 | 0.05 | 0.891 | S 67% |
| 83 | 7.40 to 7.49 | 0.70 | 0.05 | 0.890 | S 63% |
| 84 | 7.46 to 7.55 | 0.73 | 0.06 | 0.888 | S 77% |
| 85 | 7.54 to 7.63 | 0.75 | 0.04 | 0.886 | S 79% |
| 86 | 7.58 to 7.67 | 0.79 | 0.04 | 0.885 | S 79% |
| 87 | 7.63 to 7.70 | 0.79 | 0.04 | 0.883 | S 77% |
| 88 | 7.65 to 7.73 | 0.80 | 0.05 | 0.883 | S 78% |
| 89 | 7.68 to 7.79 | 0.78 | 0.04 | 0.882 | S 78% |
| 90 | 7.73 to 7.84 | 0.79 | 0.03 | 0.880 | S 80% |
| 91 | 7.79 to 7.88 | 0.77 | 0.05 | 0.879 | S 77% |
| 92 | 7.85 to 7.91 | 0.82 | 0.04 | 0.877 | S 81% |
| 93 | 7.91 to 7.99 | 0.75 | 0.05 | 0.876 | S 79% |
| 94 | 7.96 to 8.02 | 0.70 | 0.06 | 0.874 | S 77% |
| 95 | 8.00 to 8.06 | 0.73 | 0.05 | 0.873 | S 76% |
| 96 | 8.03 to 8.09 | 0.74 | 0.04 | 0.872 | S 75% |
| 97 | 8.08 to 8.12 | 0.75 | 0.05 | 0.871 | S 74% |
| 98 | 8.09 to 8.16 | 0.75 | 0.06 | 0.870 | S 70% |
| 99 | 8.13 to 8.20 | 0.76 | 0.07 | 0.869 | S 68% |
| 100 | 8.19 to 8.27 | 0.71 | 0.09 | 0.867 | S 71% |
| 101 | 8.26 to 8.33 | 0.73 | 0.06 | 0.866 | S 70% |
| 102 | 8.29 to 8.35 | 0.73 | 0.08 | 0.864 | S 65% |
| 103 | 8.36 to 8.44 | 0.74 | 0.05 | 0.862 | S 70% |
| 104 | 8.44 to 8.51 | 0.78 | 0.05 | 0.860 | S 71% |
| 105 | 8.51 to 8.56 | 0.78 | 0.07 | 0.858 | S 74% |
| 106 | 8.57 to 8.62 | 0.75 | 0.08 | 0.856 | S 74% |
| 107 | 8.62 to 8.67 | 0.68 | 0.03 | 0.855 | S 68% |
| 108 | 8.65 to 8.72 | 0.64 | 0.05 | 0.853 | S 75% |
| 109 | 8.71 to 8.77 | 0.60 | 0.04 | 0.852 | S 71% |
| 110 | 8.77 to 8.81 | 0.65 | 0.04 | 0.850 | S 68% |
| 111 | 8.82 to 8.92 | 0.68 | 0.02 | 0.848 | S 72% |
| 112 | 8.88 to 8.95 | 0.71 | 0.03 | 0.846 | S 72% |
| 113 | 8.91 to 9.02 | 0.72 | 0.03 | 0.845 | S 71% |
| 114 | 9.01 to 9.08 | 0.65 | 0.04 | 0.843 | S 58% |
| 115 | 9.06 to 9.14 | 0.67 | 0.05 | 0.841 | S 59% |
| 116 | 9.11 to 9.19 | 0.66 | 0.03 | 0.839 | S 59% |
| 117 | 9.19 to 9.26 | 0.60 | 0.03 | 0.837 | S 60% |
| 118 | 9.31 to 9.35 | 0.57 | 0.02 | 0.833 | S 69% |
| 119 | 9.38 to 9.45 | 0.60 | 0.03 | 0.830 | S 51% |
| 120 | 9.47 to 9.51 | 0.65 | 0.02 | 0.828 | S 57% |
| 121 | 9.50 to 9.55 | 0.65 | 0.04 | 0.827 | S 56% |
| 122 | 9.54 to 9.59 | 0.63 | 0.04 | 0.826 | S 55% |
| 123 | 9.56 to 9.63 | 0.63 | 0.03 | 0.825 | S 56% |
| 124 | 9.61 to 9.68 | 0.65 | 0.03 | 0.823 | S 57% |
| 125 | 9.66 to 9.71 | 0.63 | 0.05 | 0.822 | S 58% |
| 126 | 9.69 to 9.76 | 0.65 | 0.04 | 0.821 | S 58% |
| 127 | 9.74 to 9.80 | 0.61 | 0.04 | 0.819 | S 60% |
| 128 | 9.77 to 9.84 | 0.59 | 0.03 | 0.818 | S 57% |
| 129 | 9.81 to 9.88 | 0.66 | 0.02 | 0.816 | S 60% |
| 130 | 9.88 to 9.99 | 0.64 | 0.03 | 0.814 | S 57% |
| 131 | 9.95 to 10.02 | 0.61 | 0.02 | 0.812 | S 63% |
| 132 | 10.00 to 10.05 | 0.62 | 0.02 | 0.811 | S 62% |
| 133 | 10.04 to 10.09 | 0.60 | 0.03 | 0.809 | S 58% |
| 134 | 10.09 to 10.15 | 0.59 | 0.06 | 0.807 | S 59% |
| 135 | 10.14 to 10.22 | 0.55 | 0.05 | 0.806 | S 60% |
| 136 | 10.20 to 10.27 | 0.55 | 0.04 | 0.804 | S 56% |
| 137 | 10.30 to 10.35 | 0.55 | 0.04 | 0.801 | S 71% |
| 138 | 10.38 to 10.44 | 0.64 | 0.03 | 0.798 | S 72% |
| 139 | 10.46 to 10.55 | 0.62 | 0.01 | 0.794 | S 64% |
| 140 | 10.59 to 10.69 | 0.81 | 0.01 | 0.790 | S 65% |
| 141 | 10.70 to 10.79 | 0.65 | 0.01 | 0.786 | S 67% |
| 142 | 10.79 to 10.88 | 0.65 | 0.01 | 0.783 | S 69% |
| 143 | 10.87 to 10.97 | 0.63 | 0.02 | 0.780 | S 62% |
| 144 | 10.98 to 11.05 | 0.69 | 0.03 | 0.777 | S 71% |
| 145 | 11.02 to 11.10 | 0.67 | 0.02 | 0.776 | S 70% |
| 146 | 11.09 to 11.20 | 0.63 | 0.03 | 0.773 | S 69% |
| 147 | 11.21 to 11.30 | 0.62 | 0.03 | 0.769 | S 73% |
| 148 | 11.29 to 11.39 | 0.51 | 0.04 | 0.765 | S 62% |
| 149 | 11.49 to 11.57 | 0.52 | 0.02 | 0.759 | S 65% |
| 150 | 11.57 to 11.66 | 0.49 | 0.04 | 0.756 | S 63% |
| 151 | 11.61 to 11.77 | 0.50 | 0.04 | 0.753 | S 61% |
| 152 | 11.68 to 11.90 | 0.46 | 0.01 | 0.750 | S 57% |
| 153 | 12.41 to 12.53 | 0.32 | 0.06 | 0.725 | S 56% |
| 154 | 12.56 to 12.66 | 0.20 | 0.07 | 0.721 | S 50% |
| 155 | 12.72 to 12.80 | 0.35 | 0.02 | 0.714 | S 53% |
| 156 | 12.84 to 12.89 | 0.52 | 0.08 | 0.711 | S 52% |
| 157 | 12.89 to 13.08 | 0.50 | 0.08 | 0.707 | S 52% |
| 158 | 13.45 to 13.48 | 0.16 | 0.01 | 0.689 | P 50% |
| 159 | 13.93 to 13.95 | 0.23 | 0.00 | 0.671 | P 49% |
| 160 | 14.65 to 14.66 | 0.24 | 0.00 | 0.645 | P 51% |
| 161 | 16.41 to 16.42 | −0.07 | 0.00 | 0.580 | S 99% |
| 162 | 16.61 to 16.61 | −0.11 | 0.00 | 0.573 | S 99% |
| 163 | 16.68 to 16.70 | 0.01 | 0.00 | 0.570 | S 98% |
| 164 | 16.73 to 16.74 | 0.02 | 0.00 | 0.568 | S 99% |
| 165 | 16.86 to 16.90 | 0.03 | 0.00 | 0.563 | S 99% |
| 166 | 16.94 to 16.96 | 0.03 | 0.00 | 0.560 | S 99% |
| 167 | 17.01 to 17.04 | 0.03 | 0.00 | 0.558 | S 98% |
| 168 | 17.15 to 17.16 | 0.03 | 0.00 | 0.553 | S 99% |

#### Expansion to first order

Warming at a fixed cell builds up a thermal pressure, positive in compression, whose slope with temperature is Σ c·γᵢ/V over the modes, where c is a mode's heat capacity. Letting the cell yield turns that into α = S·Σ c·γ/V. At 300 K, Cv = 2.6117 k per atom and V = 19.574 Å³ per atom, so Cv/V = 1.8422 MPa/K.

| Direction | γ, weighted by heat capacity | Thermal pressure's slope (MPa/K) | α (10⁻⁶/K) |
| --- | --- | --- | --- |
| xx | 0.831 | 1.531 | 13.41 |
| yy | 0.692 | 1.276 | 13.27 |
| zz | 0.765 | 1.410 | 12.65 |
| yz | −0.190 | −0.350 | 6.57 |
| xz | −0.015 | −0.028 | −3.45 |
| xy | −0.013 | −0.024 | −2.51 |

The first three add up to a volume coefficient of 39.3×10⁻⁶/K, and the shears are engineering strains. The tensor's principal values are 9.6, 12.4, 17.4×10⁻⁶/K. Zero-point motion alone swells the static cell by 0.60% in volume. The heat capacity at constant pressure adds T·V·α·C·α, which is 0.0226 k per atom at 300 K.

| T (K) | γ = αBV/Cv | α along a (10⁻⁶/K) | along b | along c | α volume | Volume over the static one (%) | Cp (J/(K mol of atoms)) |
| --- | --- | --- | --- | --- | --- | --- | --- |
| 30 | 1.592 | 1.20 | 2.09 | 2.07 | 5.79 | 0.608 | 1.327 |
| 40 | 1.286 | 2.18 | 2.98 | 2.97 | 8.71 | 0.615 | 2.469 |
| 50 | 1.121 | 3.24 | 3.86 | 3.88 | 11.65 | 0.625 | 3.795 |
| 75 | 0.916 | 5.72 | 5.94 | 6.01 | 18.53 | 0.663 | 7.388 |
| 100 | 0.820 | 7.75 | 7.70 | 7.77 | 24.17 | 0.717 | 10.764 |
| 125 | 0.767 | 9.32 | 9.05 | 9.11 | 28.45 | 0.783 | 13.570 |
| 150 | 0.733 | 10.48 | 10.05 | 10.09 | 31.60 | 0.858 | 15.782 |
| 200 | 0.694 | 12.00 | 11.33 | 11.34 | 35.65 | 1.027 | 18.834 |
| 250 | 0.673 | 12.87 | 12.06 | 12.04 | 37.94 | 1.212 | 20.703 |
| 300 | 0.661 | 13.41 | 12.50 | 12.47 | 39.33 | 1.405 | 21.903 |
| 350 | 0.653 | 13.75 | 12.78 | 12.74 | 40.23 | 1.604 | 22.711 |
| 400 | 0.647 | 13.98 | 12.97 | 12.93 | 40.83 | 1.807 | 23.282 |
| 450 | 0.643 | 14.15 | 13.10 | 13.06 | 41.26 | 2.012 | 23.701 |
| 500 | 0.641 | 14.27 | 13.20 | 13.15 | 41.57 | 2.219 | 24.021 |
| 600 | 0.637 | 14.43 | 13.33 | 13.28 | 41.99 | 2.637 | 24.475 |
| 700 | 0.635 | 14.53 | 13.41 | 13.36 | 42.24 | 3.058 | 24.786 |
| 800 | 0.633 | 14.59 | 13.46 | 13.41 | 42.41 | 3.482 | 25.017 |
| 900 | 0.632 | 14.63 | 13.50 | 13.44 | 42.52 | 3.906 | 25.201 |
| 1000 | 0.631 | 14.67 | 13.52 | 13.47 | 42.60 | 4.332 | 25.355 |

Under 30 K the mesh is too coarse for the few modes that count.

#### The quasi-harmonic approximation over volume

At each of these volumes the cell's shape and the atoms were relaxed in the static potential, and the phonons were calculated again. Energies are in meV per atom, the static one being measured from the static minimum.

| Change (%) | Volume (Å³/atom) | Static energy | Static pressure (GPa) | Lowest mode (THz) | Mean (THz) | Phonons' free energy at 0 K | 300 K | 600 K | 900 K | In the fit |
| --- | --- | --- | --- | --- | --- | --- | --- | --- | --- | --- |
| −3.5 | 18.889 | 2.65 | 1.324 | 0.27 | 7.735 | 47.99 | 12.49 | −91.28 | −233.75 | yes |
| −2.0 | 19.183 | 0.82 | 0.695 | 0.26 | 7.666 | 47.56 | 11.54 | −93.06 | −236.38 | yes |
| −1.0 | 19.378 | 0.20 | 0.328 | 0.25 | 7.624 | 47.30 | 10.95 | −94.17 | −238.02 | yes |
| 0.0 | 19.574 | 0.00 | 0.000 | 0.24 | 7.586 | 47.06 | 10.40 | −95.19 | −239.54 | yes |
| 1.0 | 19.770 | 0.18 | −0.291 | 0.23 | 7.551 | 46.85 | 9.90 | −96.14 | −240.94 | yes |
| 2.0 | 19.966 | 0.70 | −0.546 | 0.22 | 7.519 | 46.65 | 9.42 | −97.04 | −242.28 | yes |
| 3.5 | 20.259 | 2.00 | −0.866 | 0.20 | 7.478 | 46.39 | 8.78 | −98.25 | −244.07 | yes |
| 5.0 | 20.553 | 3.83 | −1.115 | 0.19 | 7.443 | 46.17 | 8.21 | −99.32 | −245.65 | yes |
| 7.0 | 20.944 | 6.85 | −1.344 | 0.15 | 7.407 | 45.95 | 7.59 | −100.51 | −247.42 | yes |
| 9.5 | 21.434 | 11.21 | −1.482 | 0.11 | 7.381 | 45.79 | 7.03 | −101.58 | −249.02 | yes |

The static energy is fitted by a third-order Birch–Murnaghan curve, which gives the calculated pressures within 0.03 GPa, and the phonons' free energy by a parabola, which misses it at 300 K by at most 0.006 meV per atom. Their sum F is least at the equilibrium volume. There B = V·∂²F/∂V², α = (∂s/∂V)/B with s the entropy, and Cp = Cv + T·V·B·α².

| T (K) | Volume (Å³/atom) | B (GPa) | α volume (10⁻⁶/K) | The same to first order | Cp (J/(K mol of atoms)) |
| --- | --- | --- | --- | --- | --- |
| 0 | 19.6861 | 30.4 | 0.0 | 0.0 | 0.000 |
| 50 | 19.6905 | 30.3 | 11.6 | 11.7 | 3.827 |
| 75 | 19.6982 | 30.2 | 18.3 | 18.5 | 7.430 |
| 100 | 19.7083 | 30.1 | 23.8 | 24.2 | 10.810 |
| 125 | 19.7217 | 30.0 | 28.0 | 28.4 | 13.613 |
| 150 | 19.7363 | 29.9 | 31.1 | 31.6 | 15.821 |
| 200 | 19.7688 | 29.6 | 34.9 | 35.6 | 18.858 |
| 250 | 19.8044 | 29.3 | 36.9 | 37.9 | 20.713 |
| 300 | 19.8413 | 29.1 | 38.1 | 39.3 | 21.896 |
| 350 | 19.8795 | 28.8 | 38.7 | 40.2 | 22.688 |
| 400 | 19.9183 | 28.6 | 39.0 | 40.8 | 23.242 |
| 450 | 19.9571 | 28.4 | 39.1 | 41.3 | 23.644 |
| 500 | 19.9965 | 28.1 | 39.1 | 41.6 | 23.945 |
| 600 | 20.0741 | 27.8 | 38.7 | 42.0 | 24.360 |
| 700 | 20.1517 | 27.5 | 38.1 | 42.2 | 24.626 |
| 800 | 20.2281 | 27.2 | 37.4 | 42.4 | 24.809 |
| 900 | 20.3031 | 27.0 | 36.5 | 42.5 | 24.939 |
| 1000 | 20.3763 | 26.9 | 35.5 | 42.6 | 25.034 |

#### Error bars

The first-order calculation was repeated with a supercell of 896 atoms, a mesh of 6×4×4 and strains of ±1.0%. Its lowest mode is 0.34 THz. At 300 K the two runs give the following.

| Run | α along a (10⁻⁶/K) | along b | along c | α volume | γ = αBV/Cv | Static B (GPa) | Cp (J/(K mol of atoms)) | Entropy (J/(K mol of atoms)) |
| --- | --- | --- | --- | --- | --- | --- | --- | --- |
| Main | 13.41 | 12.50 | 12.47 | 39.33 | 0.66 | 30.94 | 21.90 | 25.17 |
| Repeated | 13.47 | 12.48 | 12.45 | 39.32 | 0.66 | 31.05 | 21.90 | 25.17 |

The fit over volume was repeated without an outer volume.

| Fit | B (GPa) | α volume (10⁻⁶/K) |
| --- | --- | --- |
| All volumes | 29.07 | 38.07 |
| Without the smallest | 29.32 | 37.76 |
| Without the largest | 29.06 | 38.06 |

| Value | Source | Arithmetic | Change |
| --- | --- | --- | --- |
| Volume expansion, first order (10⁻⁶/K) | supercell, mesh and strain | 39.32 − 39.33 | −0.01 |
| Volume expansion, first order (10⁻⁶/K) | the two theories | 38.07 − 39.33 | −1.26 |
| Volume expansion, quasi-harmonic over volume (10⁻⁶/K) | the two theories | 39.33 − 38.07 | 1.26 |
| Volume expansion, quasi-harmonic over volume (10⁻⁶/K) | the fit's range | 37.76 − 38.07 | −0.31 |
| Grüneisen parameter, αBV/Cv | supercell, mesh and strain | 0.66 − 0.66 | 0.00 |
| Grüneisen parameter, αBV/Cv | the two theories | −1.26 × 0.0168, which is BV/Cv in 10⁶ K | −0.02 |
| Cp (J/(K mol of atoms)) | supercell, mesh and strain | 21.90 − 21.90 | 0.00 |
| Cp (J/(K mol of atoms)) | the expansion's bar | 2 × 1.26/39.33 × 0.19, which is Cp − Cv | 0.01 |
| Vibrational entropy (J/(K mol of atoms)) | supercell, mesh and strain | 25.17 − 25.17 | 0.00 |
| Static bulk modulus (GPa) | supercell, mesh and strain | 31.05 − 30.94 | 0.11 |
| Bulk modulus, quasi-harmonic over volume (GPa) | the fit's range | 29.32 − 29.07 | 0.25 |

A value's bar is the root of the sum of the squares of its changes, and at least one in the last place that is printed.

### The polymorph's values

| At 300 K | Value | Error bar | The bar covers | Spread among orderings |
| --- | --- | --- | --- | --- |
| Volume expansion, first order (10⁻⁶/K) | 39.8 | ±1.1 | supercell, mesh and strain; the two theories | 0.2 |
| Volume expansion, quasi-harmonic over volume (10⁻⁶/K) | 38.8 | ±1.1 | the two theories; the fit's range | 0.3 |
| Grüneisen parameter, αBV/Cv | 0.66 | ±0.02 | supercell, mesh and strain; the two theories | 0.00 |
| Cp (J/(K mol of atoms)) | 21.90 | ±0.01 | supercell, mesh and strain; the expansion's bar | 0.00 |
| Vibrational entropy (J/(K mol of atoms)) | 25.14 | ±0.01 | supercell, mesh and strain | 0.01 |
| Static bulk modulus (GPa) | 30.7 | ±0.1 | supercell, mesh and strain | 0.1 |
| Bulk modulus, quasi-harmonic over volume (GPa) | 28.7 | ±0.3 | the fit's range | 0.1 |
| Cp (J/(g K)) | 0.510 | ±0.001 | supercell, mesh and strain; the expansion's bar | 0.000 |
| Debye temperature of the hot limit, from the mean square frequency (K) | 521 | not calculated | nothing | 0 |

The linear expansion of ordering F3-1 at 300 K, to first order and in 10⁻⁶/K, is:

| Run | Along a | Along b | Along c | Least principal value | Middle | Greatest |
| --- | --- | --- | --- | --- | --- | --- |
| Main | 13.2 | 12.8 | 12.5 | 9.9 | 12.1 | 17.9 |
| Repeated with other settings | 13.3 | 12.9 | 12.5 | 9.8 | 12.3 | 17.4 |

Each error bar is the weighted mean of the orderings' own. No bar covers anharmonicity beyond the quasi-harmonic level or the functional's error. The potential has no spins, so magnetic order, its heat capacity and its coupling to the lattice are left out. No separate long-range electric term is added to the phonons, so the splitting of longitudinal from transverse optical modes is missing at Γ and rough near it. Values above room temperature assume that the phase survives.

## Thermal conductivity of the lattice of polymorph F3

The phonons here are calculated in the learned interatomic potential that was used for the structure search.

Phonons carry heat in two ways. Each mode travels as a particle until it is scattered, which gives κ = Σ c·v·v·τ/V from its heat capacity c, group velocity v and lifetime τ. Where branches lie closer together than their widths, heat also passes between them like a wave. That second part, the coherence, comes from the terms of the Green–Kubo formula that join two different branches at one wave vector, each weighted by a Lorentzian of their difference in frequency with the sum of their widths. It is negligible in simple crystals, but its share grows with temperature, and it can dominate in large or soft cells. Both need the modes' widths, and so the cubic part of the energy.

Polymorph F3 is an ensemble of orderings. The values are for ordering F3-1 (P1, 56 atoms) and ordering F3-28 (P1, 56 atoms), which stand for 89% and 11% of its weight at 300 K, each for itself and for any uncalculated orderings that are assigned to it. Its values are their averages with those weights, scaled to add up to one, at every temperature, and a spread is their weighted standard deviation. Each is a periodic ordering, so disorder within a crystal isn't included.

### Ordering F3-1

The structure (56 atoms in the primitive cell) is at rest in the potential, and its harmonic constants come from a supercell of 2184 atoms.

#### How anharmonic it is

Six supercells were drawn at each temperature from the harmonic phonons' own distribution of displacements, with zero-point motion and without modes under 0.3 THz. The measure is the rms of the force that the harmonic constants miss, over the rms of the whole force. The test's supercell is smaller than the phonons', and has harmonic constants of its own. Perturbation theory is taken here to be rough where that passes 0.4.

| T (K) | All atoms | P | S | Cl | Ti | V | Nb | Ta |
| --- | --- | --- | --- | --- | --- | --- | --- | --- |
| 100 | 0.155 | 0.150 | 0.150 | 0.183 | 0.164 | 0.183 | 0.137 | 0.144 |
| 300 | 0.209 | 0.175 | 0.204 | 0.236 | 0.226 | 0.237 | 0.179 | 0.201 |
| 600 | 0.276 | 0.266 | 0.261 | 0.321 | 0.316 | 0.306 | 0.224 | 0.272 |

#### Third-order force constants

Each atom of the primitive cell was moved by ±0.03 Å along each axis, together with each atom within 6.11 Å of it, in a supercell of 168 atoms. That took 98,856 supercells. From the force F on a third atom, Φ = −[F(+,+) − F(+,−) − F(−,+) + F(−,−)]/(4h²), where h is the step. The constants were kept for the 67,616 ordered sets of three atoms, the first in the primitive cell, that all lie within that range of one another. They should not depend on the order of the three, and averaging over the orders changed them by 1.29%. They should also sum to zero over any one atom, since moving the whole crystal costs nothing. The cut-off breaks that rule slightly, and restoring it changed them by 1.67%.

#### Widths

A mode decays into two others, or merges with one, at a rate given by the golden rule, and its width is that rate over 2π. The sum runs over a mesh of 80 wave vectors, of which 42 are distinct, with tetrahedra for the conservation of energy. Natural isotopes add a width that doesn't depend on temperature. Widths here are full widths in THz, and a lifetime is τ = 1/(2π × width). These are the optical modes at Γ. The rule fails for a mode that is wider than its frequency, and overstates the isotopes' width in a flat branch. No separate long-range electric term is added to the phonons, so the splitting of longitudinal from transverse optical modes is missing at Γ and rough near it.

| Mode | THz | Width at 100 K | 300 K | 600 K | From isotopes | Lifetime at 300 K (ps) |
| --- | --- | --- | --- | --- | --- | --- |
| 4 | 1.93 | 0.0043 | 0.0182 | 0.0379 | 0.0001 | 8.73 |
| 5 | 1.98 | 0.0034 | 0.0144 | 0.0299 | 0.0000 | 11.1 |
| 6 | 2.08 | 0.0031 | 0.0156 | 0.0333 | 0.0000 | 10.2 |
| 7 | 2.13 | 0.0036 | 0.0161 | 0.0340 | 0.0000 | 9.83 |
| 8 | 2.42 | 0.0042 | 0.0197 | 0.0417 | 0.0001 | 8.06 |
| 9 | 2.47 | 0.0039 | 0.0175 | 0.0368 | 0.0000 | 9.09 |
| 10 | 2.51 | 0.0050 | 0.0208 | 0.0433 | 0.0001 | 7.61 |
| 11 | 2.64 | 0.0039 | 0.0181 | 0.0382 | 0.0001 | 8.76 |
| 12 | 2.68 | 0.0035 | 0.0176 | 0.0376 | 0.0001 | 9.00 |
| 13 | 2.73 | 0.0041 | 0.0190 | 0.0402 | 0.0001 | 8.30 |
| 14 | 2.77 | 0.0040 | 0.0189 | 0.0401 | 0.0001 | 8.36 |
| 15 | 3.08 | 0.0047 | 0.0258 | 0.0556 | 0.0003 | 6.11 |
| 16 | 3.15 | 0.0054 | 0.0257 | 0.0546 | 0.0005 | 6.05 |
| 17 | 3.19 | 0.0052 | 0.0247 | 0.0523 | 0.0010 | 6.20 |
| 18 | 3.24 | 0.0058 | 0.0288 | 0.0614 | 0.0011 | 5.33 |
| 19 | 3.24 | 0.0060 | 0.0282 | 0.0595 | 0.0009 | 5.48 |
| 20 | 3.36 | 0.0060 | 0.0293 | 0.0624 | 0.0008 | 5.28 |
| 21 | 3.46 | 0.0059 | 0.0294 | 0.0627 | 0.0005 | 5.31 |
| 22 | 3.51 | 0.0057 | 0.0265 | 0.0560 | 0.0007 | 5.85 |
| 23 | 3.55 | 0.0072 | 0.0377 | 0.0808 | 0.0014 | 4.07 |
| 24 | 3.67 | 0.0056 | 0.0259 | 0.0548 | 0.0008 | 5.95 |
| 25 | 3.69 | 0.0056 | 0.0269 | 0.0573 | 0.0007 | 5.75 |
| 26 | 3.77 | 0.0066 | 0.0317 | 0.0673 | 0.0013 | 4.81 |
| 27 | 3.81 | 0.0060 | 0.0289 | 0.0613 | 0.0009 | 5.35 |
| 28 | 3.86 | 0.0065 | 0.0317 | 0.0673 | 0.0012 | 4.84 |
| 29 | 3.93 | 0.0073 | 0.0344 | 0.0728 | 0.0011 | 4.49 |
| 30 | 4.07 | 0.0067 | 0.0319 | 0.0677 | 0.0011 | 4.83 |
| 31 | 4.11 | 0.0065 | 0.0298 | 0.0631 | 0.0011 | 5.14 |
| 32 | 4.13 | 0.0135 | 0.0675 | 0.1443 | 0.0011 | 2.32 |
| 33 | 4.16 | 0.0092 | 0.0428 | 0.0904 | 0.0010 | 3.64 |
| 34 | 4.21 | 0.0096 | 0.0448 | 0.0947 | 0.0019 | 3.41 |
| 35 | 4.26 | 0.0084 | 0.0374 | 0.0788 | 0.0014 | 4.10 |
| 36 | 4.31 | 0.0089 | 0.0429 | 0.0911 | 0.0014 | 3.59 |
| 37 | 4.39 | 0.0105 | 0.0472 | 0.0994 | 0.0010 | 3.30 |
| 38 | 4.46 | 0.0071 | 0.0309 | 0.0648 | 0.0007 | 5.03 |
| 39 | 4.48 | 0.0077 | 0.0373 | 0.0792 | 0.0007 | 4.18 |
| 40 | 4.57 | 0.0087 | 0.0403 | 0.0855 | 0.0018 | 3.78 |
| 41 | 4.64 | 0.0094 | 0.0426 | 0.0899 | 0.0011 | 3.64 |
| 42 | 4.75 | 0.0095 | 0.0436 | 0.0922 | 0.0062 | 3.20 |
| 43 | 4.78 | 0.0092 | 0.0386 | 0.0807 | 0.0084 | 3.39 |
| 44 | 4.79 | 0.0110 | 0.0442 | 0.0921 | 0.0147 | 2.70 |
| 45 | 4.85 | 0.0114 | 0.0477 | 0.0998 | 0.0024 | 3.18 |
| 46 | 4.96 | 0.0127 | 0.0540 | 0.1131 | 0.0029 | 2.80 |
| 47 | 5.00 | 0.0091 | 0.0381 | 0.0797 | 0.0020 | 3.97 |
| 48 | 5.05 | 0.0105 | 0.0436 | 0.0910 | 0.0025 | 3.45 |
| 49 | 5.09 | 0.0124 | 0.0489 | 0.1017 | 0.0011 | 3.18 |
| 50 | 5.18 | 0.0123 | 0.0500 | 0.1041 | 0.0011 | 3.12 |
| 51 | 5.33 | 0.0141 | 0.0572 | 0.1191 | 0.0042 | 2.59 |
| 52 | 5.36 | 0.0106 | 0.0450 | 0.0944 | 0.0029 | 3.32 |
| 53 | 5.44 | 0.0133 | 0.0563 | 0.1182 | 0.0072 | 2.50 |
| 54 | 5.50 | 0.0156 | 0.0758 | 0.1615 | 0.0042 | 1.99 |
| 55 | 5.51 | 0.0138 | 0.0553 | 0.1152 | 0.0053 | 2.63 |
| 56 | 5.57 | 0.0152 | 0.0659 | 0.1387 | 0.0094 | 2.11 |
| 57 | 5.66 | 0.0167 | 0.0808 | 0.1716 | 0.0076 | 1.80 |
| 58 | 5.67 | 0.0151 | 0.0654 | 0.1373 | 0.0084 | 2.16 |
| 59 | 5.78 | 0.0167 | 0.0660 | 0.1373 | 0.0463 | 1.42 |
| 60 | 5.89 | 0.0181 | 0.0892 | 0.1904 | 0.0065 | 1.66 |
| 61 | 5.96 | 0.0189 | 0.0703 | 0.1452 | 0.0601 | 1.22 |
| 62 | 6.04 | 0.0149 | 0.0533 | 0.1096 | 0.0181 | 2.23 |
| 63 | 6.17 | 0.0150 | 0.0580 | 0.1204 | 0.1128 | 0.932 |
| 64 | 6.19 | 0.0165 | 0.0663 | 0.1382 | 0.0042 | 2.26 |
| 65 | 6.26 | 0.0153 | 0.0555 | 0.1145 | 0.0112 | 2.39 |
| 66 | 6.36 | 0.0156 | 0.0591 | 0.1229 | 0.0001 | 2.69 |
| 67 | 6.42 | 0.0169 | 0.0587 | 0.1202 | 0.0077 | 2.40 |
| 68 | 6.50 | 0.0145 | 0.0539 | 0.1115 | 0.0157 | 2.29 |
| 69 | 6.69 | 0.0149 | 0.0539 | 0.1111 | 0.0108 | 2.46 |
| 70 | 6.73 | 0.0157 | 0.0547 | 0.1124 | 0.0550 | 1.45 |
| 71 | 6.79 | 0.0162 | 0.0550 | 0.1126 | 0.0258 | 1.97 |
| 72 | 6.84 | 0.0168 | 0.0647 | 0.1348 | 0.0018 | 2.40 |
| 73 | 6.89 | 0.0201 | 0.0709 | 0.1459 | 0.0107 | 1.95 |
| 74 | 6.90 | 0.0185 | 0.0666 | 0.1373 | 0.0047 | 2.23 |
| 75 | 7.04 | 0.0153 | 0.0554 | 0.1147 | 0.0366 | 1.73 |
| 76 | 7.07 | 0.0201 | 0.0756 | 0.1571 | 0.0002 | 2.10 |
| 77 | 7.15 | 0.0202 | 0.0729 | 0.1503 | 0.0168 | 1.77 |
| 78 | 7.24 | 0.0154 | 0.0507 | 0.1035 | 0.0843 | 1.18 |
| 79 | 7.26 | 0.0231 | 0.0846 | 0.1750 | 0.0076 | 1.73 |
| 80 | 7.30 | 0.0232 | 0.0838 | 0.1736 | 0.0076 | 1.74 |
| 81 | 7.34 | 0.0188 | 0.0627 | 0.1286 | 0.0055 | 2.33 |
| 82 | 7.38 | 0.0238 | 0.0785 | 0.1606 | 0.0082 | 1.84 |
| 83 | 7.45 | 0.0271 | 0.0892 | 0.1822 | 0.0123 | 1.57 |
| 84 | 7.48 | 0.0186 | 0.0658 | 0.1362 | 0.0036 | 2.29 |
| 85 | 7.54 | 0.0225 | 0.0717 | 0.1463 | 0.0000 | 2.22 |
| 86 | 7.58 | 0.0237 | 0.0753 | 0.1531 | 0.0077 | 1.92 |
| 87 | 7.64 | 0.0180 | 0.0581 | 0.1187 | 0.0075 | 2.43 |
| 88 | 7.70 | 0.0266 | 0.0836 | 0.1701 | 0.0436 | 1.25 |
| 89 | 7.74 | 0.0205 | 0.0698 | 0.1454 | 0.0339 | 1.53 |
| 90 | 7.78 | 0.0220 | 0.0671 | 0.1362 | 0.0110 | 2.04 |
| 91 | 7.83 | 0.0250 | 0.0910 | 0.1895 | 0.0123 | 1.54 |
| 92 | 7.87 | 0.0201 | 0.0664 | 0.1365 | 0.0079 | 2.14 |
| 93 | 7.91 | 0.0185 | 0.0605 | 0.1239 | 0.0157 | 2.09 |
| 94 | 7.94 | 0.0205 | 0.0669 | 0.1378 | 0.0134 | 1.98 |
| 95 | 8.00 | 0.0203 | 0.0671 | 0.1379 | 0.0033 | 2.26 |
| 96 | 8.02 | 0.0199 | 0.0598 | 0.1212 | 0.0044 | 2.48 |
| 97 | 8.08 | 0.0202 | 0.0615 | 0.1247 | 0.0096 | 2.24 |
| 98 | 8.11 | 0.0268 | 0.0839 | 0.1708 | 0.0028 | 1.84 |
| 99 | 8.18 | 0.0206 | 0.0642 | 0.1303 | 0.0012 | 2.43 |
| 100 | 8.26 | 0.0224 | 0.0813 | 0.1708 | 0.0104 | 1.74 |
| 101 | 8.27 | 0.0304 | 0.1014 | 0.2090 | 0.0143 | 1.38 |
| 102 | 8.32 | 0.0224 | 0.0819 | 0.1742 | 0.0078 | 1.77 |
| 103 | 8.38 | 0.0241 | 0.0706 | 0.1424 | 0.0080 | 2.03 |
| 104 | 8.41 | 0.0251 | 0.0798 | 0.1648 | 0.0000 | 1.99 |
| 105 | 8.50 | 0.0251 | 0.0776 | 0.1578 | 0.0172 | 1.68 |
| 106 | 8.56 | 0.0261 | 0.0785 | 0.1604 | 0.0036 | 1.94 |
| 107 | 8.58 | 0.0236 | 0.0720 | 0.1465 | 0.0017 | 2.16 |
| 108 | 8.68 | 0.0254 | 0.0725 | 0.1461 | 0.0089 | 1.95 |
| 109 | 8.74 | 0.0217 | 0.0764 | 0.1615 | 0.0016 | 2.04 |
| 110 | 8.78 | 0.0255 | 0.0742 | 0.1496 | 0.0172 | 1.74 |
| 111 | 8.83 | 0.0218 | 0.0701 | 0.1451 | 0.0066 | 2.08 |
| 112 | 8.87 | 0.0311 | 0.0852 | 0.1705 | 0.0462 | 1.21 |
| 113 | 8.93 | 0.0283 | 0.0764 | 0.1526 | 0.0081 | 1.88 |
| 114 | 9.06 | 0.0369 | 0.1034 | 0.2072 | 0.0029 | 1.50 |
| 115 | 9.10 | 0.0325 | 0.0852 | 0.1690 | 0.0140 | 1.61 |
| 116 | 9.16 | 0.0361 | 0.1036 | 0.2102 | 0.0107 | 1.39 |
| 117 | 9.20 | 0.0351 | 0.0938 | 0.1867 | 0.0084 | 1.56 |
| 118 | 9.32 | 0.0316 | 0.0810 | 0.1600 | 0.0000 | 1.97 |
| 119 | 9.44 | 0.0326 | 0.0882 | 0.1765 | 0.0308 | 1.34 |
| 120 | 9.45 | 0.0316 | 0.0818 | 0.1624 | 0.0111 | 1.71 |
| 121 | 9.48 | 0.0296 | 0.0791 | 0.1576 | 0.0130 | 1.73 |
| 122 | 9.57 | 0.0328 | 0.0825 | 0.1626 | 0.0192 | 1.56 |
| 123 | 9.64 | 0.0531 | 0.1357 | 0.2676 | 0.0167 | 1.04 |
| 124 | 9.67 | 0.0429 | 0.1046 | 0.2048 | 0.0152 | 1.33 |
| 125 | 9.73 | 0.0401 | 0.0987 | 0.1935 | 0.0105 | 1.46 |
| 126 | 9.74 | 0.0428 | 0.1049 | 0.2054 | 0.0277 | 1.20 |
| 127 | 9.77 | 0.0313 | 0.0752 | 0.1469 | 0.0106 | 1.85 |
| 128 | 9.90 | 0.0284 | 0.0691 | 0.1352 | 0.0056 | 2.13 |
| 129 | 9.92 | 0.0351 | 0.0848 | 0.1658 | 0.0385 | 1.29 |
| 130 | 9.98 | 0.0472 | 0.1123 | 0.2190 | 0.0399 | 1.05 |
| 131 | 10.00 | 0.0422 | 0.1003 | 0.1955 | 0.0168 | 1.36 |
| 132 | 10.09 | 0.0411 | 0.0988 | 0.1930 | 0.0227 | 1.31 |
| 133 | 10.12 | 0.0272 | 0.0639 | 0.1245 | 0.0868 | 1.06 |
| 134 | 10.20 | 0.0458 | 0.1060 | 0.2057 | 0.0553 | 0.987 |
| 135 | 10.27 | 0.0391 | 0.0934 | 0.1822 | 0.0149 | 1.47 |
| 136 | 10.36 | 0.0281 | 0.0650 | 0.1263 | 0.0277 | 1.72 |
| 137 | 10.41 | 0.0401 | 0.0930 | 0.1804 | 0.0372 | 1.22 |
| 138 | 10.47 | 0.0547 | 0.1253 | 0.2428 | 0.1193 | 0.651 |
| 139 | 10.56 | 0.0525 | 0.1212 | 0.2351 | 0.1280 | 0.639 |
| 140 | 10.72 | 0.0423 | 0.0963 | 0.1862 | 0.0089 | 1.51 |
| 141 | 10.76 | 0.0638 | 0.1449 | 0.2801 | 0.0164 | 0.987 |
| 142 | 10.80 | 0.0503 | 0.1144 | 0.2214 | 0.0271 | 1.13 |
| 143 | 10.86 | 0.0568 | 0.1291 | 0.2498 | 0.0391 | 0.946 |
| 144 | 11.02 | 0.0728 | 0.1609 | 0.3097 | 0.0811 | 0.658 |
| 145 | 11.04 | 0.0796 | 0.1758 | 0.3384 | 0.0557 | 0.687 |
| 146 | 11.17 | 0.0580 | 0.1288 | 0.2481 | 0.0733 | 0.787 |
| 147 | 11.24 | 0.0718 | 0.1575 | 0.3027 | 0.0338 | 0.832 |
| 148 | 11.32 | 0.0859 | 0.1858 | 0.3563 | 0.0045 | 0.837 |
| 149 | 11.39 | 0.1386 | 0.3002 | 0.5756 | 0.1164 | 0.382 |
| 150 | 11.53 | 0.0517 | 0.1131 | 0.2172 | 0.0000 | 1.41 |
| 151 | 11.64 | 0.0736 | 0.1582 | 0.3031 | 0.0227 | 0.879 |
| 152 | 11.91 | 0.0734 | 0.1551 | 0.2964 | 0.0470 | 0.787 |
| 153 | 12.27 | 0.1665 | 0.3464 | 0.6596 | 0.1801 | 0.302 |
| 154 | 12.67 | 0.0680 | 0.1412 | 0.2685 | 0.3890 | 0.300 |
| 155 | 12.77 | 0.0690 | 0.1433 | 0.2727 | 0.0862 | 0.693 |
| 156 | 12.91 | 0.0715 | 0.1475 | 0.2801 | 0.0675 | 0.740 |
| 157 | 13.04 | 0.0473 | 0.0980 | 0.1863 | 0.1304 | 0.697 |
| 158 | 13.75 | 0.0569 | 0.1116 | 0.2102 | 0.1879 | 0.531 |
| 159 | 14.20 | 0.0600 | 0.1151 | 0.2157 | 0.1216 | 0.672 |
| 160 | 14.42 | 0.0267 | 0.0506 | 0.0944 | 0.0000 | 3.15 |
| 161 | 16.48 | 0.0579 | 0.0974 | 0.1771 | the rule fails | none |
| 162 | 16.51 | 0.1124 | 0.1876 | 0.3408 | the rule fails | none |
| 163 | 16.65 | 0.1138 | 0.1889 | 0.3426 | the rule fails | none |
| 164 | 16.73 | 0.0890 | 0.1476 | 0.2676 | 0.0000 | 1.08 |
| 165 | 16.82 | 0.0208 | 0.0348 | 0.0631 | the rule fails | none |
| 166 | 16.92 | 0.1020 | 0.1677 | 0.3034 | the rule fails | none |
| 167 | 17.02 | 0.0372 | 0.0612 | 0.1107 | 0.1551 | 0.736 |
| 168 | 17.14 | 0.0427 | 0.0701 | 0.1267 | the rule fails | none |

Over the whole mesh at 300 K, with the branches numbered by frequency and the means weighted by heat capacity:

| Branch | Mean THz | Heat capacity (kJ/(m³ K)) | Mean speed (km/s) | Mean width (THz) | Particle conductivity (mW/(m K)) |
| --- | --- | --- | --- | --- | --- |
| 1 | 0.97 | 12.4 | 1.832 | 0.0058 | 520.6 |
| 2 | 1.16 | 12.4 | 1.801 | 0.0071 | 474.4 |
| 3 | 1.39 | 12.4 | 2.455 | 0.0091 | 719.2 |
| 4 | 1.67 | 12.5 | 1.606 | 0.0122 | 186.9 |
| 5 | 1.83 | 12.5 | 1.276 | 0.0134 | 114.8 |
| 6 | 1.97 | 12.5 | 1.250 | 0.0157 | 89.9 |
| 7 | 2.19 | 12.5 | 1.305 | 0.0173 | 84.8 |
| 8 | 2.32 | 12.4 | 1.158 | 0.0159 | 83.4 |
| 9 | 2.52 | 12.4 | 0.432 | 0.0191 | 8.5 |
| 10 | 2.64 | 12.4 | 0.807 | 0.0206 | 28.9 |
| 11 | 2.75 | 12.4 | 0.672 | 0.0221 | 18.3 |
| 12 | 2.86 | 12.4 | 0.433 | 0.0232 | 6.9 |
| 13 | 2.93 | 12.4 | 0.577 | 0.0234 | 11.9 |
| 14 | 3.00 | 12.3 | 0.669 | 0.0230 | 16.4 |
| 15 | 3.09 | 12.3 | 0.397 | 0.0247 | 5.5 |
| 16 | 3.15 | 12.3 | 0.361 | 0.0266 | 4.1 |
| 17 | 3.20 | 12.3 | 0.326 | 0.0291 | 3.3 |
| 18 | 3.24 | 12.3 | 0.286 | 0.0313 | 2.2 |
| 19 | 3.30 | 12.3 | 0.282 | 0.0285 | 2.6 |
| 20 | 3.35 | 12.3 | 0.309 | 0.0285 | 3.3 |
| 21 | 3.42 | 12.3 | 0.268 | 0.0286 | 2.2 |
| 22 | 3.47 | 12.3 | 0.320 | 0.0295 | 3.3 |
| 23 | 3.52 | 12.3 | 0.324 | 0.0306 | 3.0 |
| 24 | 3.58 | 12.2 | 0.422 | 0.0307 | 5.4 |
| 25 | 3.65 | 12.2 | 0.353 | 0.0328 | 3.2 |
| 26 | 3.72 | 12.2 | 0.328 | 0.0348 | 2.7 |
| 27 | 3.78 | 12.2 | 0.304 | 0.0327 | 2.3 |
| 28 | 3.85 | 12.2 | 0.366 | 0.0342 | 3.3 |
| 29 | 3.91 | 12.2 | 0.295 | 0.0340 | 2.2 |
| 30 | 3.97 | 12.2 | 0.280 | 0.0367 | 1.8 |
| 31 | 4.02 | 12.2 | 0.331 | 0.0393 | 2.2 |
| 32 | 4.07 | 12.1 | 0.275 | 0.0401 | 1.7 |
| 33 | 4.11 | 12.1 | 0.320 | 0.0386 | 2.0 |
| 34 | 4.17 | 12.1 | 0.232 | 0.0385 | 1.1 |
| 35 | 4.22 | 12.1 | 0.250 | 0.0385 | 1.3 |
| 36 | 4.25 | 12.1 | 0.258 | 0.0377 | 1.4 |
| 37 | 4.32 | 12.1 | 0.306 | 0.0408 | 1.8 |
| 38 | 4.37 | 12.1 | 0.401 | 0.0403 | 3.2 |
| 39 | 4.45 | 12.1 | 0.337 | 0.0439 | 2.1 |
| 40 | 4.52 | 12.0 | 0.368 | 0.0429 | 2.6 |
| 41 | 4.58 | 12.0 | 0.498 | 0.0463 | 4.4 |
| 42 | 4.65 | 12.0 | 0.401 | 0.0458 | 3.2 |
| 43 | 4.70 | 12.0 | 0.500 | 0.0463 | 4.5 |
| 44 | 4.76 | 12.0 | 0.353 | 0.0496 | 2.2 |
| 45 | 4.81 | 12.0 | 0.331 | 0.0506 | 1.8 |
| 46 | 4.89 | 12.0 | 0.371 | 0.0498 | 2.4 |
| 47 | 4.93 | 11.9 | 0.349 | 0.0486 | 2.3 |
| 48 | 5.00 | 11.9 | 0.263 | 0.0518 | 1.2 |
| 49 | 5.05 | 11.9 | 0.245 | 0.0522 | 1.0 |
| 50 | 5.15 | 11.9 | 0.238 | 0.0542 | 0.8 |
| 51 | 5.27 | 11.9 | 0.227 | 0.0560 | 0.7 |
| 52 | 5.33 | 11.8 | 0.353 | 0.0552 | 1.9 |
| 53 | 5.44 | 11.8 | 0.168 | 0.0571 | 0.4 |
| 54 | 5.49 | 11.8 | 0.256 | 0.0676 | 0.8 |
| 55 | 5.56 | 11.8 | 0.170 | 0.0743 | 0.3 |
| 56 | 5.63 | 11.8 | 0.191 | 0.0699 | 0.4 |
| 57 | 5.68 | 11.7 | 0.153 | 0.0729 | 0.3 |
| 58 | 5.76 | 11.7 | 0.199 | 0.0894 | 0.4 |
| 59 | 5.83 | 11.7 | 0.524 | 0.0874 | 3.6 |
| 60 | 5.93 | 11.7 | 0.258 | 0.0829 | 0.7 |
| 61 | 5.98 | 11.7 | 0.262 | 0.0870 | 0.7 |
| 62 | 6.08 | 11.6 | 0.225 | 0.0777 | 0.6 |
| 63 | 6.18 | 11.6 | 0.089 | 0.1465 | 0.1 |
| 64 | 6.22 | 11.6 | 0.152 | 0.0749 | 0.3 |
| 65 | 6.30 | 11.6 | 0.176 | 0.0793 | 0.5 |
| 66 | 6.40 | 11.5 | 0.252 | 0.0814 | 0.7 |
| 67 | 6.46 | 11.5 | 0.160 | 0.0758 | 0.3 |
| 68 | 6.53 | 11.5 | 0.114 | 0.0888 | 0.1 |
| 69 | 6.66 | 11.5 | 0.275 | 0.0774 | 0.9 |
| 70 | 6.73 | 11.4 | 0.203 | 0.1069 | 0.4 |
| 71 | 6.78 | 11.4 | 0.130 | 0.0792 | 0.2 |
| 72 | 6.88 | 11.4 | 0.153 | 0.0780 | 0.3 |
| 73 | 6.92 | 11.4 | 0.208 | 0.0780 | 0.5 |
| 74 | 6.95 | 11.4 | 0.124 | 0.0821 | 0.2 |
| 75 | 7.04 | 11.3 | 0.094 | 0.0868 | 0.1 |
| 76 | 7.10 | 11.3 | 0.125 | 0.0842 | 0.1 |
| 77 | 7.15 | 11.3 | 0.154 | 0.0802 | 0.3 |
| 78 | 7.22 | 11.3 | 0.177 | 0.1062 | 0.3 |
| 79 | 7.28 | 11.3 | 0.100 | 0.1141 | 0.1 |
| 80 | 7.31 | 11.2 | 0.140 | 0.0924 | 0.2 |
| 81 | 7.35 | 11.2 | 0.141 | 0.0965 | 0.1 |
| 82 | 7.40 | 11.2 | 0.129 | 0.0917 | 0.1 |
| 83 | 7.45 | 11.2 | 0.133 | 0.0924 | 0.2 |
| 84 | 7.50 | 11.2 | 0.216 | 0.0936 | 0.5 |
| 85 | 7.58 | 11.1 | 0.178 | 0.0885 | 0.3 |
| 86 | 7.61 | 11.1 | 0.159 | 0.0800 | 0.2 |
| 87 | 7.68 | 11.1 | 0.143 | 0.0833 | 0.2 |
| 88 | 7.71 | 11.1 | 0.102 | 0.0989 | 0.1 |
| 89 | 7.74 | 11.1 | 0.082 | 0.0821 | 0.1 |
| 90 | 7.79 | 11.1 | 0.179 | 0.0711 | 0.3 |
| 91 | 7.84 | 11.1 | 0.114 | 0.0799 | 0.1 |
| 92 | 7.88 | 11.0 | 0.154 | 0.0752 | 0.2 |
| 93 | 7.91 | 11.0 | 0.177 | 0.0761 | 0.3 |
| 94 | 7.95 | 11.0 | 0.172 | 0.0761 | 0.3 |
| 95 | 7.99 | 11.0 | 0.185 | 0.0742 | 0.4 |
| 96 | 8.04 | 11.0 | 0.137 | 0.0729 | 0.2 |
| 97 | 8.09 | 11.0 | 0.127 | 0.0759 | 0.2 |
| 98 | 8.15 | 10.9 | 0.245 | 0.0744 | 0.7 |
| 99 | 8.20 | 10.9 | 0.119 | 0.1061 | 0.1 |
| 100 | 8.24 | 10.9 | 0.122 | 0.1169 | 0.1 |
| 101 | 8.27 | 10.9 | 0.151 | 0.0903 | 0.2 |
| 102 | 8.31 | 10.9 | 0.113 | 0.0836 | 0.1 |
| 103 | 8.37 | 10.9 | 0.143 | 0.0767 | 0.2 |
| 104 | 8.43 | 10.8 | 0.212 | 0.0942 | 0.4 |
| 105 | 8.50 | 10.8 | 0.143 | 0.0864 | 0.2 |
| 106 | 8.54 | 10.8 | 0.089 | 0.0917 | 0.1 |
| 107 | 8.60 | 10.8 | 0.119 | 0.0885 | 0.1 |
| 108 | 8.66 | 10.8 | 0.113 | 0.0883 | 0.1 |
| 109 | 8.70 | 10.7 | 0.205 | 0.0859 | 0.4 |
| 110 | 8.78 | 10.7 | 0.139 | 0.1117 | 0.2 |
| 111 | 8.82 | 10.7 | 0.141 | 0.1031 | 0.2 |
| 112 | 8.87 | 10.7 | 0.105 | 0.0974 | 0.1 |
| 113 | 8.95 | 10.6 | 0.270 | 0.0880 | 0.6 |
| 114 | 9.02 | 10.6 | 0.180 | 0.1038 | 0.2 |
| 115 | 9.10 | 10.6 | 0.267 | 0.0943 | 0.6 |
| 116 | 9.16 | 10.6 | 0.141 | 0.1119 | 0.1 |
| 117 | 9.21 | 10.5 | 0.128 | 0.1024 | 0.1 |
| 118 | 9.29 | 10.5 | 0.115 | 0.1023 | 0.1 |
| 119 | 9.39 | 10.5 | 0.153 | 0.0968 | 0.2 |
| 120 | 9.43 | 10.4 | 0.131 | 0.1169 | 0.1 |
| 121 | 9.46 | 10.4 | 0.124 | 0.1144 | 0.1 |
| 122 | 9.58 | 10.4 | 0.144 | 0.1127 | 0.1 |
| 123 | 9.62 | 10.4 | 0.163 | 0.1129 | 0.2 |
| 124 | 9.65 | 10.4 | 0.143 | 0.1257 | 0.1 |
| 125 | 9.69 | 10.3 | 0.119 | 0.1346 | 0.1 |
| 126 | 9.74 | 10.3 | 0.144 | 0.1342 | 0.1 |
| 127 | 9.80 | 10.3 | 0.179 | 0.0930 | 0.2 |
| 128 | 9.86 | 10.3 | 0.122 | 0.1007 | 0.1 |
| 129 | 9.91 | 10.2 | 0.104 | 0.1098 | 0.1 |
| 130 | 9.96 | 10.2 | 0.137 | 0.1224 | 0.1 |
| 131 | 10.00 | 10.2 | 0.114 | 0.1279 | 0.1 |
| 132 | 10.09 | 10.2 | 0.075 | 0.1257 | 0.0 |
| 133 | 10.12 | 10.2 | 0.064 | 0.1223 | 0.0 |
| 134 | 10.20 | 10.1 | 0.116 | 0.1219 | 0.1 |
| 135 | 10.26 | 10.1 | 0.111 | 0.1108 | 0.1 |
| 136 | 10.34 | 10.1 | 0.121 | 0.1002 | 0.1 |
| 137 | 10.41 | 10.0 | 0.098 | 0.1186 | 0.1 |
| 138 | 10.47 | 10.0 | 0.073 | 0.1756 | 0.0 |
| 139 | 10.56 | 10.0 | 0.063 | 0.1936 | 0.0 |
| 140 | 10.68 | 9.9 | 0.182 | 0.1307 | 0.2 |
| 141 | 10.80 | 9.9 | 0.138 | 0.1664 | 0.1 |
| 142 | 10.85 | 9.8 | 0.208 | 0.1917 | 0.2 |
| 143 | 10.93 | 9.8 | 0.247 | 0.1823 | 0.3 |
| 144 | 11.01 | 9.8 | 0.075 | 0.3021 | 0.0 |
| 145 | 11.06 | 9.8 | 0.162 | 0.1795 | 0.1 |
| 146 | 11.15 | 9.7 | 0.083 | 0.2256 | 0.0 |
| 147 | 11.24 | 9.7 | 0.078 | 0.2291 | 0.0 |
| 148 | 11.30 | 9.7 | 0.190 | 0.2397 | 0.1 |
| 149 | 11.42 | 9.6 | 0.266 | 0.3218 | 0.2 |
| 150 | 11.59 | 9.5 | 0.222 | 0.1647 | 0.2 |
| 151 | 11.72 | 9.5 | 0.268 | 0.2004 | 0.2 |
| 152 | 11.87 | 9.4 | 0.250 | 0.1880 | 0.2 |
| 153 | 12.28 | 9.2 | 0.140 | 0.5092 | 0.0 |
| 154 | 12.67 | 9.0 | 0.039 | 0.5181 | 0.0 |
| 155 | 12.76 | 9.0 | 0.076 | 0.2299 | 0.0 |
| 156 | 12.90 | 8.9 | 0.110 | 0.2529 | 0.0 |
| 157 | 13.04 | 8.9 | 0.027 | 0.3971 | 0.0 |
| 158 | 13.75 | 8.5 | 0.040 | 0.2870 | 0.0 |
| 159 | 14.20 | 8.3 | 0.076 | 0.2215 | 0.0 |
| 160 | 14.43 | 8.2 | 0.038 | 0.3580 | 0.0 |
| 161 | 16.48 | 7.3 | 0.010 | the rule fails | 0.0 |
| 162 | 16.51 | 7.3 | 0.018 | the rule fails | 0.0 |
| 163 | 16.64 | 7.2 | 0.053 | the rule fails | 0.0 |
| 164 | 16.76 | 7.1 | 0.093 | 0.3949 | 0.0 |
| 165 | 16.82 | 7.1 | 0.027 | the rule fails | 0.0 |
| 166 | 16.91 | 7.1 | 0.053 | the rule fails | 0.0 |
| 167 | 17.03 | 7.0 | 0.072 | 0.5129 | 0.0 |
| 168 | 17.13 | 7.0 | 0.053 | the rule fails | 0.0 |

The heat capacity comes to 1.84 MJ/(m³ K), and the last column to 2.49 W/(m K). The mean mode moves at 0.29 km/s and has a width of 0.13 THz, against a mean spacing between branches of 17.15/168 = 0.10 THz. Weighted by the particle conductivity, the median speed is 2.47 km/s, the median lifetime 21 ps and the median mean free path 54 nm.

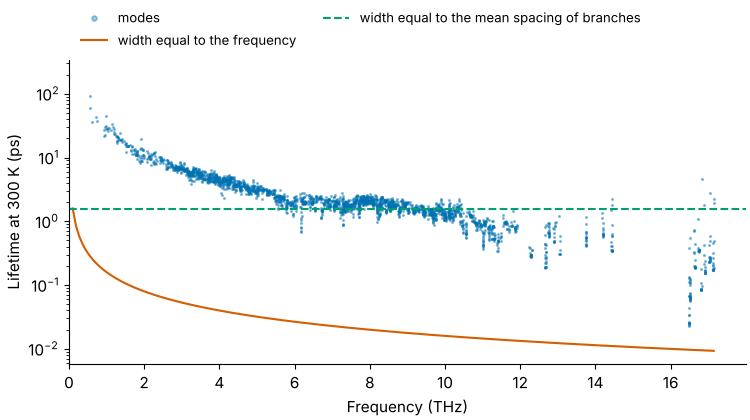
The lifetimes at 300 K of 2,500 modes of ordering F3-1, picked at random from the mesh's distinct wave vectors. Modes below the dashed line overlap their neighbours, as do some above it where branches crowd. Below the solid line a mode would hardly oscillate, and none of those drawn lies there. The short lifetimes in flat branches from 16.5 THz up are probably artefacts of the rule for isotopes, which fails there.

#### The conductivity

Conductivities are in W/(m K). x, y and z are the Cartesian axes in which the conventional cell's unit vectors are a = (1.000, 0.001, 0.001), b = (0.331, 0.943, 0.000), c = (0.340, 0.148, 0.929).

| T (K) | xx | yy | zz | yz | xz | xy | Mean as particles | Mean between branches | Mean in total | Width ÷ frequency, capped at 100%, mean by heat capacity |
| --- | --- | --- | --- | --- | --- | --- | --- | --- | --- | --- |
| 50 | 28.289 | 32.629 | 40.926 | −26.673 | 0.546 | 1.210 | 33.932 | 0.016 | 33.948 | 0.1% |
| 100 | 8.400 | 10.116 | 12.576 | −8.042 | 0.150 | 0.332 | 10.276 | 0.088 | 10.364 | 0.2% |
| 150 | 4.741 | 5.763 | 7.137 | −4.519 | 0.081 | 0.182 | 5.724 | 0.156 | 5.881 | 0.4% |
| 200 | 3.357 | 4.098 | 5.069 | −3.200 | 0.054 | 0.127 | 3.971 | 0.204 | 4.175 | 0.6% |
| 300 | 2.205 | 2.704 | 3.343 | −2.110 | 0.031 | 0.083 | 2.488 | 0.262 | 2.750 | 1.0% |
| 400 | 1.697 | 2.085 | 2.579 | −1.630 | 0.021 | 0.065 | 1.824 | 0.297 | 2.120 | 1.3% |
| 500 | 1.411 | 1.734 | 2.144 | −1.356 | 0.016 | 0.054 | 1.443 | 0.320 | 1.763 | 1.6% |
| 600 | 1.226 | 1.507 | 1.863 | −1.178 | 0.012 | 0.048 | 1.196 | 0.336 | 1.532 | 1.9% |
| 750 | 1.047 | 1.285 | 1.588 | −1.001 | 0.009 | 0.041 | 0.952 | 0.354 | 1.307 | 2.4% |
| 900 | 0.931 | 1.140 | 1.406 | −0.883 | 0.007 | 0.037 | 0.792 | 0.367 | 1.159 | 2.9% |

At 300 K the principal values are 0.884, 2.21 and 5.16, and the terms between branches give 10% of the mean. From 300 to 600 K the mean goes as T to the power −0.84, where particles with a classical heat capacity would give −1. The value at 50 K hangs on few modes, and is the least sure.

With the heat capacity C, the mean conductivity gives the diffusivity κ/C, which sets how fast a change of temperature spreads, and the effusivity √(κC), which sets how much heat a surface takes up.

| T (K) | κ (W/(m K)) | C (MJ/(m³ K)) | Diffusivity (mm²/s) | Effusivity (W √s/(m² K)) |
| --- | --- | --- | --- | --- |
| 100 | 10.4 | 0.909 | 11.4 | 3070 |
| 300 | 2.75 | 1.84 | 1.50 | 2250 |
| 600 | 1.53 | 2.04 | 0.752 | 1770 |

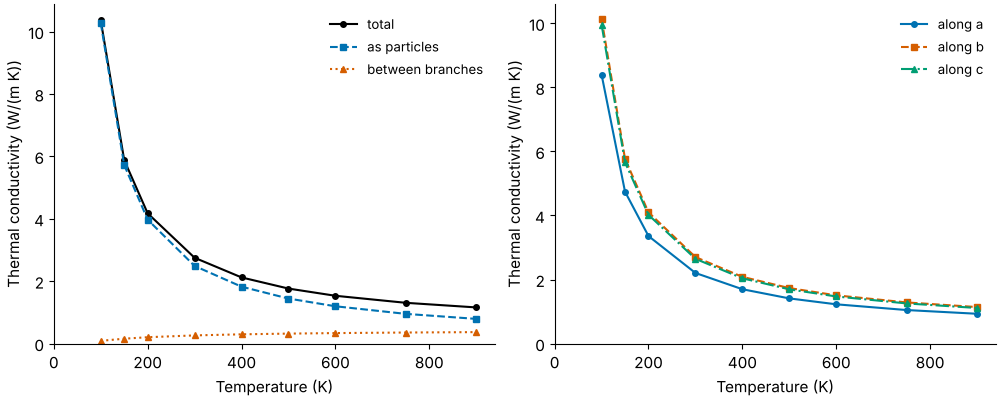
The lattice's thermal conductivity of ordering F3-1, from the first run (on a mesh, with Lorentzian lines), as the mean over directions with its two parts (left), and in total along the conventional cell's axes (right).

#### Which phonons carry it

| Frequency (THz) | Particle conductivity at 300 K (mW/(m K)) |
| --- | --- |
| 0.00 to 0.86 | 436.2 |
| 0.86 to 1.71 | 1432.3 |
| 1.71 to 2.57 | 417.7 |
| 2.57 to 3.43 | 101.0 |
| 3.43 to 4.29 | 38.0 |
| 4.29 to 5.14 | 32.9 |
| 5.14 to 6.00 | 10.6 |
| 6.00 to 6.86 | 4.4 |
| 6.86 to 7.72 | 3.6 |
| 7.72 to 8.57 | 4.3 |
| 8.57 to 9.43 | 3.0 |
| 9.43 to 10.29 | 1.6 |
| 10.29 to 11.15 | 1.1 |
| 11.15 to 12.00 | 1.0 |
| 12.00 to 12.86 | 0.0 |
| 12.86 to 13.72 | 0.0 |
| 13.72 to 14.58 | 0.0 |
| 14.58 to 15.43 | 0.0 |
| 15.43 to 16.29 | 0.0 |
| 16.29 to 17.15 | 0.0 |

| Mean free path up to (nm) | Share of the particle conductivity |
| --- | --- |
| 0.48 | 0.4% |
| 0.96 | 1.0% |
| 1.9 | 2.4% |
| 3.9 | 4.9% |
| 7.7 | 7.6% |
| 15 | 13.0% |
| 31 | 28.6% |
| 62 | 56.6% |
| 124 | 79.4% |

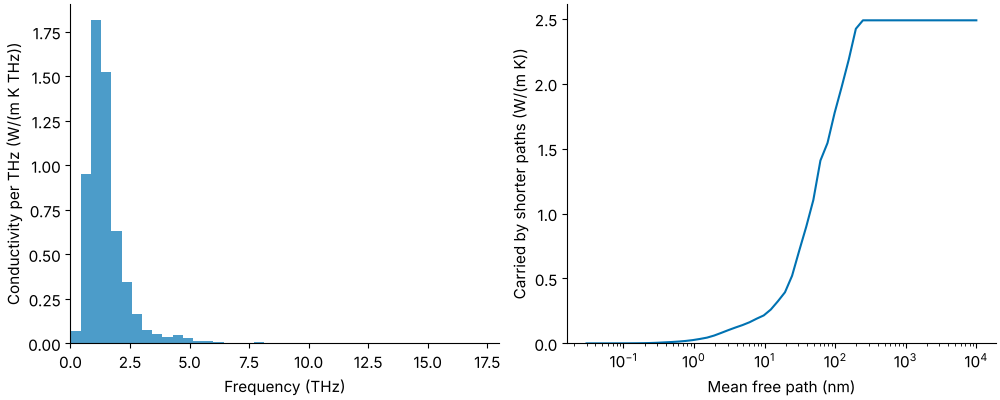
Which phonons of ordering F3-1 carry the particle part of the conductivity at 300 K, by frequency (left) and accumulated over mean free path (right). Half of it comes from under 1.3 THz, and half from paths shorter than 54 nm.

Walls a distance L apart add a rate of about v/L to each mode. This is the mean conductivity with them, taking the terms between branches as unchanged, beside that of an isotopically pure crystal.

| T (K) | Large crystal | L = 10 nm | L = 30 nm | L = 100 nm | L = 1,000 nm | No isotopes |
| --- | --- | --- | --- | --- | --- | --- |
| 100 | 10.4 | 0.819 | 1.72 | 3.52 | 8.09 | 10.5 |
| 300 | 2.75 | 0.801 | 1.25 | 1.85 | 2.59 | 2.76 |
| 600 | 1.53 | 0.734 | 0.989 | 1.26 | 1.49 | 1.54 |

#### Convergence

At 300 K, as means over directions in W/(m K):

| Run | Wave vectors | Range of the constants (Å) | As particles | Between branches | Total |
| --- | --- | --- | --- | --- | --- |
| Main | 80 | 6.11 | 2.488 | 0.262 | 2.750 |
| Coarser mesh | 27 | 6.11 | 1.722 | 0.266 | 1.989 |
| Coarser mesh and shorter range | 27 | 5.01 | 2.184 | 0.259 | 2.443 |

The runs' differences give an error bar on the mean at 300 K. Where the finer mesh gives more, what a mesh misses is taken to go as its spacing.

| Source | Arithmetic | Change (W/(m K)) |
| --- | --- | --- |
| Mesh, carried on to an endless one | (2.750 − 1.989)/(∛(80/27) − 1) | 1.744 |
| Range of the constants | 2.443 − 1.989 | 0.454 |

The root of the sum of their squares is 1.802 W/(m K).

A finite mesh misses the longest sound waves, and relaxation times treat collisions that keep the crystal momentum as if they resisted the flow. Both tend to make the value too low, and leaving out four-phonon scattering and defects makes it too high.

### Ordering F3-28

The structure (56 atoms in the primitive cell) is at rest in the potential, and its harmonic constants come from a supercell of 2184 atoms.

#### How anharmonic it is

Six supercells were drawn at each temperature from the harmonic phonons' own distribution of displacements, with zero-point motion and without modes under 0.3 THz. The measure is the rms of the force that the harmonic constants miss, over the rms of the whole force. The test's supercell is smaller than the phonons', and has harmonic constants of its own. Perturbation theory is taken here to be rough where that passes 0.4.

| T (K) | All atoms | Ti | P | S | Cl | Nb | V | Ta |
| --- | --- | --- | --- | --- | --- | --- | --- | --- |
| 100 | 0.152 | 0.157 | 0.151 | 0.151 | 0.182 | 0.126 | 0.154 | 0.128 |
| 300 | 0.203 | 0.226 | 0.203 | 0.195 | 0.222 | 0.193 | 0.245 | 0.184 |
| 600 | 0.267 | 0.290 | 0.219 | 0.262 | 0.289 | 0.258 | 0.285 | 0.242 |

#### Third-order force constants

Each atom of the primitive cell was moved by ±0.03 Å along each axis, together with each atom within 5.91 Å of it, in a supercell of 168 atoms. That took 87,552 supercells. From the force F on a third atom, Φ = −[F(+,+) − F(+,−) − F(−,+) + F(−,−)]/(4h²), where h is the step. The constants were kept for the 52,838 ordered sets of three atoms, the first in the primitive cell, that all lie within that range of one another. They should not depend on the order of the three, and averaging over the orders changed them by 1.15%. They should also sum to zero over any one atom, since moving the whole crystal costs nothing. The cut-off breaks that rule slightly, and restoring it changed them by 1.97%.

#### Widths

A mode decays into two others, or merges with one, at a rate given by the golden rule, and its width is that rate over 2π. The sum runs over a mesh of 80 wave vectors, of which 42 are distinct, with tetrahedra for the conservation of energy. Natural isotopes add a width that doesn't depend on temperature. Widths here are full widths in THz, and a lifetime is τ = 1/(2π × width). These are the optical modes at Γ. The rule fails for a mode that is wider than its frequency, and overstates the isotopes' width in a flat branch. No separate long-range electric term is added to the phonons, so the splitting of longitudinal from transverse optical modes is missing at Γ and rough near it.

| Mode | THz | Width at 100 K | 300 K | 600 K | From isotopes | Lifetime at 300 K (ps) |
| --- | --- | --- | --- | --- | --- | --- |
| 4 | 1.90 | 0.0040 | 0.0169 | 0.0353 | 0.0001 | 9.37 |
| 5 | 1.99 | 0.0036 | 0.0152 | 0.0317 | 0.0000 | 10.5 |
| 6 | 2.02 | 0.0039 | 0.0182 | 0.0385 | 0.0000 | 8.73 |
| 7 | 2.14 | 0.0037 | 0.0179 | 0.0381 | 0.0000 | 8.86 |
| 8 | 2.28 | 0.0054 | 0.0253 | 0.0535 | 0.0001 | 6.28 |
| 9 | 2.36 | 0.0036 | 0.0177 | 0.0378 | 0.0001 | 8.92 |
| 10 | 2.51 | 0.0049 | 0.0220 | 0.0462 | 0.0001 | 7.20 |
| 11 | 2.58 | 0.0057 | 0.0230 | 0.0477 | 0.0002 | 6.87 |
| 12 | 2.61 | 0.0041 | 0.0193 | 0.0408 | 0.0001 | 8.20 |
| 13 | 2.75 | 0.0048 | 0.0220 | 0.0464 | 0.0002 | 7.17 |
| 14 | 2.83 | 0.0045 | 0.0213 | 0.0451 | 0.0001 | 7.43 |
| 15 | 3.07 | 0.0050 | 0.0264 | 0.0566 | 0.0003 | 5.98 |
| 16 | 3.09 | 0.0049 | 0.0234 | 0.0496 | 0.0005 | 6.66 |
| 17 | 3.17 | 0.0049 | 0.0225 | 0.0474 | 0.0008 | 6.83 |
| 18 | 3.21 | 0.0051 | 0.0241 | 0.0510 | 0.0013 | 6.26 |
| 19 | 3.22 | 0.0055 | 0.0267 | 0.0567 | 0.0007 | 5.81 |
| 20 | 3.33 | 0.0060 | 0.0279 | 0.0589 | 0.0010 | 5.51 |
| 21 | 3.39 | 0.0063 | 0.0320 | 0.0683 | 0.0008 | 4.85 |
| 22 | 3.46 | 0.0077 | 0.0394 | 0.0844 | 0.0007 | 3.97 |
| 23 | 3.51 | 0.0047 | 0.0221 | 0.0467 | 0.0008 | 6.94 |
| 24 | 3.61 | 0.0072 | 0.0347 | 0.0737 | 0.0012 | 4.44 |
| 25 | 3.66 | 0.0055 | 0.0265 | 0.0565 | 0.0006 | 5.86 |
| 26 | 3.79 | 0.0060 | 0.0296 | 0.0629 | 0.0008 | 5.24 |
| 27 | 3.87 | 0.0067 | 0.0320 | 0.0678 | 0.0008 | 4.85 |
| 28 | 3.90 | 0.0093 | 0.0455 | 0.0968 | 0.0013 | 3.40 |
| 29 | 3.93 | 0.0067 | 0.0311 | 0.0657 | 0.0007 | 5.01 |
| 30 | 3.96 | 0.0087 | 0.0417 | 0.0883 | 0.0033 | 3.54 |
| 31 | 4.03 | 0.0065 | 0.0289 | 0.0607 | 0.0016 | 5.22 |
| 32 | 4.07 | 0.0088 | 0.0441 | 0.0942 | 0.0009 | 3.54 |
| 33 | 4.10 | 0.0083 | 0.0409 | 0.0870 | 0.0020 | 3.71 |
| 34 | 4.20 | 0.0080 | 0.0378 | 0.0801 | 0.0011 | 4.09 |
| 35 | 4.24 | 0.0101 | 0.0494 | 0.1053 | 0.0011 | 3.15 |
| 36 | 4.28 | 0.0086 | 0.0395 | 0.0833 | 0.0012 | 3.91 |
| 37 | 4.35 | 0.0083 | 0.0384 | 0.0812 | 0.0014 | 3.99 |
| 38 | 4.39 | 0.0076 | 0.0323 | 0.0676 | 0.0017 | 4.67 |
| 39 | 4.47 | 0.0104 | 0.0451 | 0.0946 | 0.0024 | 3.35 |
| 40 | 4.55 | 0.0093 | 0.0412 | 0.0868 | 0.0008 | 3.79 |
| 41 | 4.63 | 0.0082 | 0.0357 | 0.0749 | 0.0028 | 4.14 |
| 42 | 4.68 | 0.0131 | 0.0559 | 0.1173 | 0.0041 | 2.65 |
| 43 | 4.76 | 0.0101 | 0.0430 | 0.0901 | 0.0032 | 3.44 |
| 44 | 4.81 | 0.0110 | 0.0441 | 0.0917 | 0.0050 | 3.24 |
| 45 | 4.89 | 0.0121 | 0.0517 | 0.1085 | 0.0032 | 2.90 |
| 46 | 4.93 | 0.0096 | 0.0386 | 0.0803 | 0.0056 | 3.60 |
| 47 | 4.96 | 0.0101 | 0.0404 | 0.0841 | 0.0023 | 3.73 |
| 48 | 5.02 | 0.0101 | 0.0400 | 0.0831 | 0.0012 | 3.86 |
| 49 | 5.17 | 0.0133 | 0.0538 | 0.1122 | 0.0044 | 2.73 |
| 50 | 5.24 | 0.0115 | 0.0474 | 0.0991 | 0.0026 | 3.18 |
| 51 | 5.33 | 0.0141 | 0.0575 | 0.1200 | 0.0015 | 2.70 |
| 52 | 5.39 | 0.0113 | 0.0451 | 0.0939 | 0.0072 | 3.04 |
| 53 | 5.42 | 0.0145 | 0.0600 | 0.1252 | 0.0062 | 2.40 |
| 54 | 5.45 | 0.0144 | 0.0587 | 0.1225 | 0.0039 | 2.54 |
| 55 | 5.49 | 0.0157 | 0.0632 | 0.1316 | 0.0022 | 2.43 |
| 56 | 5.56 | 0.0147 | 0.0625 | 0.1310 | 0.0045 | 2.38 |
| 57 | 5.62 | 0.0166 | 0.0674 | 0.1406 | 0.0212 | 1.80 |
| 58 | 5.67 | 0.0167 | 0.0687 | 0.1439 | 0.0046 | 2.17 |
| 59 | 5.77 | 0.0185 | 0.0863 | 0.1831 | 0.0060 | 1.72 |
| 60 | 5.87 | 0.0192 | 0.0889 | 0.1886 | 0.0131 | 1.56 |
| 61 | 5.96 | 0.0192 | 0.0797 | 0.1669 | 0.0191 | 1.61 |
| 62 | 6.07 | 0.0144 | 0.0533 | 0.1102 | 0.0368 | 1.77 |
| 63 | 6.16 | 0.0154 | 0.0554 | 0.1140 | 0.0419 | 1.64 |
| 64 | 6.26 | 0.0178 | 0.0659 | 0.1363 | 0.1342 | 0.795 |
| 65 | 6.27 | 0.0155 | 0.0560 | 0.1155 | 0.0258 | 1.95 |
| 66 | 6.37 | 0.0155 | 0.0546 | 0.1122 | 0.0129 | 2.36 |
| 67 | 6.45 | 0.0173 | 0.0604 | 0.1238 | 0.0198 | 1.98 |
| 68 | 6.51 | 0.0171 | 0.0631 | 0.1306 | 0.0168 | 1.99 |
| 69 | 6.58 | 0.0170 | 0.0601 | 0.1234 | 0.0363 | 1.65 |
| 70 | 6.63 | 0.0151 | 0.0530 | 0.1087 | 0.0021 | 2.89 |
| 71 | 6.70 | 0.0149 | 0.0512 | 0.1049 | 0.0162 | 2.36 |
| 72 | 6.78 | 0.0177 | 0.0623 | 0.1281 | 0.0036 | 2.41 |
| 73 | 6.84 | 0.0156 | 0.0538 | 0.1103 | 0.0129 | 2.39 |
| 74 | 6.87 | 0.0212 | 0.0760 | 0.1566 | 0.0057 | 1.95 |
| 75 | 6.99 | 0.0199 | 0.0704 | 0.1450 | 0.0022 | 2.19 |
| 76 | 7.12 | 0.0178 | 0.0636 | 0.1312 | 0.0152 | 2.02 |
| 77 | 7.15 | 0.0201 | 0.0726 | 0.1501 | 0.0105 | 1.92 |
| 78 | 7.19 | 0.0182 | 0.0621 | 0.1274 | 0.0004 | 2.55 |
| 79 | 7.25 | 0.0201 | 0.0736 | 0.1528 | 0.0049 | 2.03 |
| 80 | 7.34 | 0.0211 | 0.0773 | 0.1601 | 0.0063 | 1.90 |
| 81 | 7.36 | 0.0252 | 0.0946 | 0.1971 | 0.0212 | 1.37 |
| 82 | 7.41 | 0.0184 | 0.0580 | 0.1175 | 0.0120 | 2.27 |
| 83 | 7.45 | 0.0211 | 0.0659 | 0.1338 | 0.0087 | 2.13 |
| 84 | 7.45 | 0.0210 | 0.0720 | 0.1478 | 0.0060 | 2.04 |
| 85 | 7.56 | 0.0225 | 0.0711 | 0.1444 | 0.0157 | 1.83 |
| 86 | 7.60 | 0.0158 | 0.0525 | 0.1074 | 0.0103 | 2.53 |
| 87 | 7.66 | 0.0215 | 0.0682 | 0.1385 | 0.0090 | 2.06 |
| 88 | 7.69 | 0.0194 | 0.0624 | 0.1270 | 0.0147 | 2.06 |
| 89 | 7.70 | 0.0226 | 0.0714 | 0.1452 | 0.0084 | 2.00 |
| 90 | 7.76 | 0.0183 | 0.0563 | 0.1142 | 0.0094 | 2.42 |
| 91 | 7.79 | 0.0219 | 0.0684 | 0.1390 | 0.0040 | 2.20 |
| 92 | 7.86 | 0.0209 | 0.0682 | 0.1392 | 0.0144 | 1.93 |
| 93 | 7.91 | 0.0187 | 0.0581 | 0.1176 | 0.0003 | 2.73 |
| 94 | 7.98 | 0.0185 | 0.0589 | 0.1208 | 0.0074 | 2.40 |
| 95 | 8.00 | 0.0165 | 0.0566 | 0.1173 | 0.0048 | 2.59 |
| 96 | 8.05 | 0.0208 | 0.0678 | 0.1401 | 0.0074 | 2.12 |
| 97 | 8.08 | 0.0237 | 0.0906 | 0.1935 | 0.0016 | 1.73 |
| 98 | 8.08 | 0.0198 | 0.0653 | 0.1346 | 0.0063 | 2.22 |
| 99 | 8.16 | 0.0246 | 0.0731 | 0.1475 | 0.0035 | 2.08 |
| 100 | 8.27 | 0.0190 | 0.0588 | 0.1200 | 0.0025 | 2.59 |
| 101 | 8.32 | 0.0328 | 0.0944 | 0.1898 | 0.0048 | 1.60 |
| 102 | 8.34 | 0.0199 | 0.0878 | 0.1928 | 0.0139 | 1.57 |
| 103 | 8.37 | 0.0254 | 0.0842 | 0.1748 | 0.0007 | 1.87 |
| 104 | 8.50 | 0.0240 | 0.0925 | 0.1949 | 0.0000 | 1.72 |
| 105 | 8.55 | 0.0241 | 0.0802 | 0.1676 | 0.0011 | 1.96 |
| 106 | 8.59 | 0.0163 | 0.0678 | 0.1477 | 0.0208 | 1.80 |
| 107 | 8.62 | 0.0255 | 0.0817 | 0.1684 | 0.0000 | 1.95 |
| 108 | 8.72 | 0.0225 | 0.0686 | 0.1406 | 0.0027 | 2.23 |
| 109 | 8.75 | 0.0234 | 0.0805 | 0.1693 | 0.0110 | 1.74 |
| 110 | 8.80 | 0.0316 | 0.0887 | 0.1775 | 0.0456 | 1.19 |
| 111 | 8.92 | 0.0216 | 0.0566 | 0.1121 | 0.0079 | 2.47 |
| 112 | 8.94 | 0.0303 | 0.0890 | 0.1802 | 0.0192 | 1.47 |
| 113 | 8.98 | 0.0386 | 0.1062 | 0.2122 | 0.0055 | 1.42 |
| 114 | 9.04 | 0.0268 | 0.0739 | 0.1476 | 0.0337 | 1.48 |
| 115 | 9.14 | 0.0260 | 0.0700 | 0.1393 | 0.0111 | 1.96 |
| 116 | 9.19 | 0.0260 | 0.0680 | 0.1348 | 0.0023 | 2.26 |
| 117 | 9.26 | 0.0282 | 0.0735 | 0.1456 | 0.0000 | 2.17 |
| 118 | 9.33 | 0.0216 | 0.0568 | 0.1129 | 0.0751 | 1.21 |
| 119 | 9.37 | 0.0351 | 0.0919 | 0.1829 | 0.0000 | 1.73 |
| 120 | 9.49 | 0.0363 | 0.0912 | 0.1796 | 0.0333 | 1.28 |
| 121 | 9.53 | 0.0389 | 0.0981 | 0.1930 | 0.0403 | 1.15 |
| 122 | 9.56 | 0.0345 | 0.0875 | 0.1725 | 0.0187 | 1.50 |
| 123 | 9.61 | 0.0482 | 0.1215 | 0.2399 | 0.0213 | 1.11 |
| 124 | 9.65 | 0.0651 | 0.1589 | 0.3112 | 0.0249 | 0.866 |
| 125 | 9.69 | 0.0420 | 0.1060 | 0.2094 | 0.0172 | 1.29 |
| 126 | 9.74 | 0.0420 | 0.1024 | 0.2007 | 0.0042 | 1.49 |
| 127 | 9.79 | 0.0479 | 0.1174 | 0.2300 | 0.0070 | 1.28 |
| 128 | 9.83 | 0.0376 | 0.0915 | 0.1794 | 0.0103 | 1.56 |
| 129 | 9.88 | 0.0479 | 0.1139 | 0.2221 | 0.0242 | 1.15 |
| 130 | 9.95 | 0.0366 | 0.0895 | 0.1752 | 0.0089 | 1.62 |
| 131 | 10.00 | 0.0283 | 0.0687 | 0.1345 | 0.0186 | 1.82 |
| 132 | 10.03 | 0.0379 | 0.0890 | 0.1732 | 0.0218 | 1.44 |
| 133 | 10.09 | 0.0422 | 0.0988 | 0.1920 | 0.0146 | 1.40 |
| 134 | 10.14 | 0.0347 | 0.0835 | 0.1633 | 0.0239 | 1.48 |
| 135 | 10.20 | 0.0480 | 0.1144 | 0.2230 | 0.0088 | 1.29 |
| 136 | 10.23 | 0.0401 | 0.0944 | 0.1836 | 0.0451 | 1.14 |
| 137 | 10.30 | 0.0368 | 0.0871 | 0.1696 | 0.0076 | 1.68 |
| 138 | 10.44 | 0.0457 | 0.1049 | 0.2032 | 0.0070 | 1.42 |
| 139 | 10.50 | 0.0494 | 0.1132 | 0.2192 | 0.0340 | 1.08 |
| 140 | 10.60 | 0.0637 | 0.1439 | 0.2780 | 0.0168 | 0.991 |
| 141 | 10.70 | 0.0402 | 0.0909 | 0.1755 | 0.0000 | 1.75 |
| 142 | 10.78 | 0.0545 | 0.1223 | 0.2362 | 0.0034 | 1.27 |
| 143 | 10.88 | 0.0650 | 0.1454 | 0.2804 | 0.0449 | 0.836 |
| 144 | 10.99 | 0.0635 | 0.1412 | 0.2721 | 0.0600 | 0.791 |
| 145 | 11.03 | 0.0574 | 0.1276 | 0.2459 | 0.0287 | 1.02 |
| 146 | 11.09 | 0.0687 | 0.1520 | 0.2926 | 0.0007 | 1.04 |
| 147 | 11.25 | 0.0645 | 0.1420 | 0.2731 | 0.0398 | 0.875 |
| 148 | 11.33 | 0.0850 | 0.1851 | 0.3554 | 0.0309 | 0.737 |
| 149 | 11.49 | 0.0834 | 0.1808 | 0.3468 | 0.0000 | 0.880 |
| 150 | 11.60 | 0.0963 | 0.2066 | 0.3956 | 0.0379 | 0.651 |
| 151 | 11.73 | 0.1121 | 0.2387 | 0.4564 | 0.0290 | 0.594 |
| 152 | 11.81 | 0.1180 | 0.2487 | 0.4748 | 0.0147 | 0.604 |
| 153 | 12.45 | 0.1012 | 0.2095 | 0.3984 | 0.0804 | 0.549 |
| 154 | 12.56 | 0.0474 | 0.0984 | 0.1872 | 0.0911 | 0.840 |
| 155 | 12.79 | 0.0751 | 0.1550 | 0.2946 | 0.1000 | 0.624 |
| 156 | 12.85 | 0.0460 | 0.0965 | 0.1838 | 0.0884 | 0.861 |
| 157 | 13.01 | 0.0992 | 0.2007 | 0.3800 | 0.0185 | 0.726 |
| 158 | 13.46 | 0.0249 | 0.0500 | 0.0945 | 0.3408 | 0.407 |
| 159 | 13.93 | 0.0324 | 0.0627 | 0.1178 | the rule fails | none |
| 160 | 14.65 | 0.0436 | 0.0808 | 0.1504 | the rule fails | none |
| 161 | 16.42 | 0.1300 | 0.2176 | 0.3956 | the rule fails | none |
| 162 | 16.61 | 0.0355 | 0.0593 | 0.1078 | the rule fails | none |
| 163 | 16.69 | 0.0947 | 0.1573 | 0.2854 | the rule fails | none |
| 164 | 16.73 | 0.0644 | 0.1069 | 0.1937 | the rule fails | none |
| 165 | 16.87 | 0.0713 | 0.1175 | 0.2127 | 0.4004 | 0.307 |
| 166 | 16.94 | 0.0300 | 0.0495 | 0.0897 | the rule fails | none |
| 167 | 17.03 | 0.0856 | 0.1407 | 0.2544 | the rule fails | none |
| 168 | 17.16 | 0.0401 | 0.0658 | 0.1189 | the rule fails | none |

Over the whole mesh at 300 K, with the branches numbered by frequency and the means weighted by heat capacity:

| Branch | Mean THz | Heat capacity (kJ/(m³ K)) | Mean speed (km/s) | Mean width (THz) | Particle conductivity (mW/(m K)) |
| --- | --- | --- | --- | --- | --- |
| 1 | 0.96 | 12.4 | 1.768 | 0.0056 | 507.6 |
| 2 | 1.15 | 12.4 | 1.732 | 0.0071 | 457.7 |
| 3 | 1.38 | 12.4 | 2.304 | 0.0090 | 651.3 |
| 4 | 1.66 | 12.5 | 1.402 | 0.0122 | 138.5 |
| 5 | 1.82 | 12.5 | 1.252 | 0.0132 | 108.0 |
| 6 | 1.97 | 12.5 | 1.262 | 0.0160 | 92.5 |
| 7 | 2.18 | 12.5 | 0.963 | 0.0176 | 51.5 |
| 8 | 2.33 | 12.5 | 0.857 | 0.0175 | 45.8 |
| 9 | 2.50 | 12.4 | 0.626 | 0.0221 | 17.8 |
| 10 | 2.61 | 12.4 | 0.770 | 0.0230 | 24.3 |
| 11 | 2.72 | 12.4 | 0.614 | 0.0237 | 13.9 |
| 12 | 2.83 | 12.4 | 0.693 | 0.0239 | 18.8 |
| 13 | 2.93 | 12.4 | 0.416 | 0.0241 | 6.6 |
| 14 | 2.99 | 12.4 | 0.356 | 0.0246 | 4.7 |
| 15 | 3.07 | 12.3 | 0.414 | 0.0250 | 5.8 |
| 16 | 3.13 | 12.3 | 0.457 | 0.0253 | 7.5 |
| 17 | 3.19 | 12.3 | 0.438 | 0.0257 | 8.0 |
| 18 | 3.24 | 12.3 | 0.275 | 0.0277 | 2.3 |
| 19 | 3.29 | 12.3 | 0.425 | 0.0273 | 5.7 |
| 20 | 3.34 | 12.3 | 0.413 | 0.0276 | 5.6 |
| 21 | 3.41 | 12.3 | 0.353 | 0.0285 | 4.0 |
| 22 | 3.47 | 12.3 | 0.331 | 0.0303 | 3.0 |
| 23 | 3.53 | 12.3 | 0.402 | 0.0296 | 4.6 |
| 24 | 3.58 | 12.3 | 0.350 | 0.0307 | 3.2 |
| 25 | 3.64 | 12.2 | 0.366 | 0.0314 | 3.3 |
| 26 | 3.71 | 12.2 | 0.394 | 0.0320 | 3.7 |
| 27 | 3.77 | 12.2 | 0.386 | 0.0332 | 3.7 |
| 28 | 3.83 | 12.2 | 0.343 | 0.0346 | 2.9 |
| 29 | 3.88 | 12.2 | 0.323 | 0.0361 | 2.6 |
| 30 | 3.93 | 12.2 | 0.260 | 0.0350 | 1.7 |
| 31 | 4.00 | 12.2 | 0.246 | 0.0350 | 1.4 |
| 32 | 4.04 | 12.2 | 0.290 | 0.0363 | 1.8 |
| 33 | 4.09 | 12.2 | 0.254 | 0.0365 | 1.5 |
| 34 | 4.14 | 12.1 | 0.237 | 0.0383 | 1.1 |
| 35 | 4.19 | 12.1 | 0.242 | 0.0393 | 1.3 |
| 36 | 4.25 | 12.1 | 0.281 | 0.0401 | 1.6 |
| 37 | 4.31 | 12.1 | 0.265 | 0.0408 | 1.5 |
| 38 | 4.37 | 12.1 | 0.266 | 0.0379 | 1.6 |
| 39 | 4.42 | 12.1 | 0.294 | 0.0408 | 1.8 |
| 40 | 4.48 | 12.1 | 0.348 | 0.0416 | 2.3 |
| 41 | 4.56 | 12.1 | 0.413 | 0.0425 | 3.3 |
| 42 | 4.62 | 12.0 | 0.313 | 0.0482 | 1.7 |
| 43 | 4.68 | 12.0 | 0.324 | 0.0466 | 1.8 |
| 44 | 4.74 | 12.0 | 0.340 | 0.0471 | 2.1 |
| 45 | 4.81 | 12.0 | 0.295 | 0.0469 | 1.7 |
| 46 | 4.87 | 12.0 | 0.258 | 0.0499 | 1.2 |
| 47 | 4.93 | 12.0 | 0.274 | 0.0480 | 1.3 |
| 48 | 5.00 | 11.9 | 0.227 | 0.0522 | 0.8 |
| 49 | 5.12 | 11.9 | 0.299 | 0.0571 | 1.2 |
| 50 | 5.18 | 11.9 | 0.348 | 0.0567 | 2.0 |
| 51 | 5.24 | 11.9 | 0.406 | 0.0582 | 2.5 |
| 52 | 5.33 | 11.9 | 0.306 | 0.0613 | 1.3 |
| 53 | 5.41 | 11.8 | 0.206 | 0.0691 | 0.5 |
| 54 | 5.51 | 11.8 | 0.357 | 0.0608 | 1.8 |
| 55 | 5.58 | 11.8 | 0.309 | 0.0663 | 1.5 |
| 56 | 5.63 | 11.8 | 0.197 | 0.0812 | 0.4 |
| 57 | 5.68 | 11.8 | 0.213 | 0.0744 | 0.7 |
| 58 | 5.73 | 11.7 | 0.322 | 0.0699 | 1.4 |
| 59 | 5.82 | 11.7 | 0.249 | 0.0919 | 0.6 |
| 60 | 5.89 | 11.7 | 0.248 | 0.0905 | 0.6 |
| 61 | 5.99 | 11.7 | 0.196 | 0.0952 | 0.4 |
| 62 | 6.08 | 11.6 | 0.104 | 0.0834 | 0.1 |
| 63 | 6.17 | 11.6 | 0.170 | 0.0984 | 0.3 |
| 64 | 6.28 | 11.6 | 0.188 | 0.1248 | 0.3 |
| 65 | 6.34 | 11.6 | 0.186 | 0.0806 | 0.3 |
| 66 | 6.40 | 11.6 | 0.168 | 0.1040 | 0.2 |
| 67 | 6.47 | 11.5 | 0.218 | 0.0955 | 0.4 |
| 68 | 6.52 | 11.5 | 0.310 | 0.0804 | 1.2 |
| 69 | 6.57 | 11.5 | 0.269 | 0.0771 | 0.9 |
| 70 | 6.67 | 11.5 | 0.162 | 0.0704 | 0.3 |
| 71 | 6.74 | 11.4 | 0.139 | 0.0929 | 0.1 |
| 72 | 6.81 | 11.4 | 0.143 | 0.0807 | 0.2 |
| 73 | 6.86 | 11.4 | 0.151 | 0.0786 | 0.2 |
| 74 | 6.93 | 11.4 | 0.228 | 0.0761 | 0.6 |
| 75 | 7.02 | 11.3 | 0.203 | 0.0813 | 0.4 |
| 76 | 7.09 | 11.3 | 0.222 | 0.0750 | 0.6 |
| 77 | 7.16 | 11.3 | 0.250 | 0.0831 | 0.7 |
| 78 | 7.23 | 11.3 | 0.257 | 0.0846 | 0.6 |
| 79 | 7.28 | 11.3 | 0.159 | 0.0868 | 0.2 |
| 80 | 7.33 | 11.2 | 0.105 | 0.0946 | 0.1 |
| 81 | 7.36 | 11.2 | 0.089 | 0.0992 | 0.1 |
| 82 | 7.40 | 11.2 | 0.171 | 0.0833 | 0.3 |
| 83 | 7.45 | 11.2 | 0.149 | 0.0779 | 0.2 |
| 84 | 7.51 | 11.2 | 0.250 | 0.0740 | 0.7 |
| 85 | 7.57 | 11.2 | 0.179 | 0.0789 | 0.3 |
| 86 | 7.62 | 11.1 | 0.145 | 0.0718 | 0.2 |
| 87 | 7.67 | 11.1 | 0.210 | 0.0743 | 0.4 |
| 88 | 7.70 | 11.1 | 0.152 | 0.0789 | 0.2 |
| 89 | 7.74 | 11.1 | 0.190 | 0.0723 | 0.4 |
| 90 | 7.78 | 11.1 | 0.266 | 0.0693 | 0.9 |
| 91 | 7.84 | 11.1 | 0.199 | 0.0745 | 0.5 |
| 92 | 7.88 | 11.1 | 0.122 | 0.0734 | 0.2 |
| 93 | 7.95 | 11.0 | 0.170 | 0.0705 | 0.3 |
| 94 | 7.99 | 11.0 | 0.152 | 0.0720 | 0.3 |
| 95 | 8.03 | 11.0 | 0.163 | 0.0767 | 0.3 |
| 96 | 8.06 | 11.0 | 0.165 | 0.0733 | 0.3 |
| 97 | 8.10 | 11.0 | 0.161 | 0.0806 | 0.3 |
| 98 | 8.13 | 11.0 | 0.158 | 0.0799 | 0.2 |
| 99 | 8.18 | 10.9 | 0.176 | 0.0769 | 0.4 |
| 100 | 8.23 | 10.9 | 0.255 | 0.0729 | 0.7 |
| 101 | 8.28 | 10.9 | 0.151 | 0.0839 | 0.2 |
| 102 | 8.33 | 10.9 | 0.130 | 0.0931 | 0.2 |
| 103 | 8.39 | 10.9 | 0.177 | 0.1012 | 0.3 |
| 104 | 8.48 | 10.8 | 0.215 | 0.1006 | 0.4 |
| 105 | 8.53 | 10.8 | 0.138 | 0.0997 | 0.2 |
| 106 | 8.59 | 10.8 | 0.175 | 0.0951 | 0.2 |
| 107 | 8.64 | 10.8 | 0.101 | 0.0977 | 0.1 |
| 108 | 8.69 | 10.7 | 0.166 | 0.0923 | 0.2 |
| 109 | 8.74 | 10.7 | 0.108 | 0.0893 | 0.1 |
| 110 | 8.79 | 10.7 | 0.070 | 0.1211 | 0.0 |
| 111 | 8.88 | 10.7 | 0.244 | 0.0837 | 0.5 |
| 112 | 8.92 | 10.7 | 0.172 | 0.0896 | 0.3 |
| 113 | 8.96 | 10.6 | 0.223 | 0.0852 | 0.5 |
| 114 | 9.04 | 10.6 | 0.125 | 0.0992 | 0.1 |
| 115 | 9.10 | 10.6 | 0.182 | 0.0937 | 0.2 |
| 116 | 9.15 | 10.6 | 0.153 | 0.0908 | 0.2 |
| 117 | 9.21 | 10.5 | 0.119 | 0.0939 | 0.1 |
| 118 | 9.33 | 10.5 | 0.072 | 0.1190 | 0.0 |
| 119 | 9.42 | 10.5 | 0.121 | 0.1097 | 0.1 |
| 120 | 9.48 | 10.4 | 0.081 | 0.1288 | 0.0 |
| 121 | 9.53 | 10.4 | 0.119 | 0.1233 | 0.1 |
| 122 | 9.56 | 10.4 | 0.123 | 0.1281 | 0.1 |
| 123 | 9.60 | 10.4 | 0.123 | 0.1297 | 0.1 |
| 124 | 9.65 | 10.4 | 0.157 | 0.1447 | 0.1 |
| 125 | 9.69 | 10.4 | 0.100 | 0.1280 | 0.1 |
| 126 | 9.72 | 10.3 | 0.129 | 0.1296 | 0.1 |
| 127 | 9.76 | 10.3 | 0.116 | 0.1051 | 0.1 |
| 128 | 9.81 | 10.3 | 0.125 | 0.1238 | 0.1 |
| 129 | 9.86 | 10.3 | 0.124 | 0.1189 | 0.1 |
| 130 | 9.93 | 10.2 | 0.212 | 0.1082 | 0.3 |
| 131 | 9.99 | 10.2 | 0.100 | 0.1055 | 0.1 |
| 132 | 10.03 | 10.2 | 0.103 | 0.1203 | 0.1 |
| 133 | 10.07 | 10.2 | 0.094 | 0.1171 | 0.1 |
| 134 | 10.12 | 10.2 | 0.131 | 0.1167 | 0.1 |
| 135 | 10.18 | 10.1 | 0.159 | 0.1072 | 0.2 |
| 136 | 10.23 | 10.1 | 0.093 | 0.1284 | 0.0 |
| 137 | 10.32 | 10.1 | 0.080 | 0.1248 | 0.0 |
| 138 | 10.41 | 10.0 | 0.100 | 0.1602 | 0.0 |
| 139 | 10.51 | 10.0 | 0.145 | 0.1529 | 0.1 |
| 140 | 10.64 | 9.9 | 0.167 | 0.1907 | 0.1 |
| 141 | 10.75 | 9.9 | 0.121 | 0.1565 | 0.1 |
| 142 | 10.84 | 9.9 | 0.136 | 0.1996 | 0.1 |
| 143 | 10.92 | 9.8 | 0.210 | 0.1871 | 0.2 |
| 144 | 11.01 | 9.8 | 0.162 | 0.1897 | 0.1 |
| 145 | 11.05 | 9.8 | 0.145 | 0.2031 | 0.1 |
| 146 | 11.13 | 9.7 | 0.159 | 0.1800 | 0.1 |
| 147 | 11.25 | 9.7 | 0.158 | 0.1970 | 0.1 |
| 148 | 11.34 | 9.6 | 0.244 | 0.2462 | 0.2 |
| 149 | 11.53 | 9.6 | 0.091 | 0.2468 | 0.0 |
| 150 | 11.61 | 9.5 | 0.152 | 0.1987 | 0.1 |
| 151 | 11.71 | 9.5 | 0.308 | 0.2155 | 0.3 |
| 152 | 11.79 | 9.4 | 0.354 | 0.2596 | 0.3 |
| 153 | 12.47 | 9.1 | 0.224 | 0.2280 | 0.2 |
| 154 | 12.59 | 9.1 | 0.162 | 0.1936 | 0.1 |
| 155 | 12.77 | 9.0 | 0.143 | 0.2221 | 0.1 |
| 156 | 12.86 | 9.0 | 0.068 | 0.2434 | 0.0 |
| 157 | 12.97 | 8.9 | 0.305 | 0.1985 | 0.3 |
| 158 | 13.46 | 8.7 | 0.043 | 0.3930 | 0.0 |
| 159 | 13.94 | 8.5 | 0.030 | the rule fails | 0.0 |
| 160 | 14.65 | 8.1 | 0.012 | the rule fails | 0.0 |
| 161 | 16.42 | 7.3 | 0.007 | the rule fails | 0.0 |
| 162 | 16.61 | 7.2 | 0.008 | the rule fails | 0.0 |
| 163 | 16.69 | 7.2 | 0.022 | the rule fails | 0.0 |
| 164 | 16.73 | 7.2 | 0.022 | the rule fails | 0.0 |
| 165 | 16.88 | 7.1 | 0.065 | 0.4333 | 0.0 |
| 166 | 16.95 | 7.1 | 0.035 | the rule fails | 0.0 |
| 167 | 17.02 | 7.0 | 0.043 | the rule fails | 0.0 |
| 168 | 17.16 | 7.0 | 0.022 | the rule fails | 0.0 |

The heat capacity comes to 1.84 MJ/(m³ K), and the last column to 2.27 W/(m K). The mean mode moves at 0.29 km/s and has a width of 0.19 THz, against a mean spacing between branches of 17.16/168 = 0.10 THz. Weighted by the particle conductivity, the median speed is 2.37 km/s, the median lifetime 23 ps and the median mean free path 57 nm.

#### The conductivity

Conductivities are in W/(m K). x, y and z are the Cartesian axes in which the conventional cell's unit vectors are a = (−1.000, 0.000, −0.001), b = (−0.331, −0.153, −0.931), c = (−0.340, −0.941, 0.004).

| T (K) | xx | yy | zz | yz | xz | xy | Mean as particles | Mean between branches | Mean in total | Width ÷ frequency, capped at 100%, mean by heat capacity |
| --- | --- | --- | --- | --- | --- | --- | --- | --- | --- | --- |
| 50 | 27.536 | 28.092 | 35.121 | −21.711 | 1.136 | 0.651 | 30.234 | 0.015 | 30.250 | 0.1% |
| 100 | 8.249 | 8.815 | 10.975 | −6.635 | 0.331 | 0.174 | 9.266 | 0.080 | 9.346 | 0.2% |
| 150 | 4.678 | 5.063 | 6.291 | −3.765 | 0.180 | 0.092 | 5.199 | 0.145 | 5.344 | 0.4% |
| 200 | 3.321 | 3.619 | 4.495 | −2.683 | 0.123 | 0.061 | 3.619 | 0.193 | 3.811 | 0.6% |
| 300 | 2.189 | 2.402 | 2.986 | −1.784 | 0.076 | 0.036 | 2.274 | 0.252 | 2.526 | 0.9% |
| 400 | 1.690 | 1.861 | 2.316 | −1.387 | 0.056 | 0.025 | 1.669 | 0.287 | 1.956 | 1.3% |
| 500 | 1.408 | 1.554 | 1.935 | −1.160 | 0.045 | 0.019 | 1.322 | 0.311 | 1.633 | 1.6% |
| 600 | 1.226 | 1.356 | 1.689 | −1.012 | 0.038 | 0.015 | 1.096 | 0.328 | 1.424 | 1.9% |
| 750 | 1.050 | 1.162 | 1.447 | −0.866 | 0.031 | 0.011 | 0.873 | 0.347 | 1.220 | 2.4% |
| 900 | 0.935 | 1.036 | 1.289 | −0.768 | 0.027 | 0.008 | 0.726 | 0.361 | 1.087 | 2.9% |

At 300 K the principal values are 0.882, 2.19 and 4.50, and the terms between branches give 10% of the mean. From 300 to 600 K the mean goes as T to the power −0.83, where particles with a classical heat capacity would give −1. The value at 50 K hangs on few modes, and is the least sure.

With the heat capacity C, the mean conductivity gives the diffusivity κ/C, which sets how fast a change of temperature spreads, and the effusivity √(κC), which sets how much heat a surface takes up.

| T (K) | κ (W/(m K)) | C (MJ/(m³ K)) | Diffusivity (mm²/s) | Effusivity (W √s/(m² K)) |
| --- | --- | --- | --- | --- |
| 100 | 9.35 | 0.911 | 10.3 | 2920 |
| 300 | 2.53 | 1.84 | 1.37 | 2160 |
| 600 | 1.42 | 2.04 | 0.698 | 1700 |

#### Which phonons carry it

| Frequency (THz) | Particle conductivity at 300 K (mW/(m K)) |
| --- | --- |
| 0.00 to 0.86 | 443.1 |
| 0.86 to 1.72 | 1294.0 |
| 1.72 to 2.57 | 340.9 |
| 2.57 to 3.43 | 100.1 |
| 3.43 to 4.29 | 37.5 |
| 4.29 to 5.15 | 22.2 |
| 5.15 to 6.01 | 13.4 |
| 6.01 to 6.87 | 4.6 |
| 6.87 to 7.72 | 5.7 |
| 7.72 to 8.58 | 6.0 |
| 8.58 to 9.44 | 2.7 |
| 9.44 to 10.30 | 1.7 |
| 10.30 to 11.16 | 0.9 |
| 11.16 to 12.02 | 0.9 |
| 12.02 to 12.87 | 0.3 |
| 12.87 to 13.73 | 0.3 |
| 13.73 to 14.59 | 0.0 |
| 14.59 to 15.45 | 0.0 |
| 15.45 to 16.31 | 0.0 |
| 16.31 to 17.17 | 0.0 |

| Mean free path up to (nm) | Share of the particle conductivity |
| --- | --- |
| 0.48 | 0.5% |
| 0.96 | 1.2% |
| 1.9 | 2.9% |
| 3.9 | 5.5% |
| 7.7 | 8.4% |
| 15 | 14.4% |
| 31 | 31.0% |
| 62 | 54.1% |
| 124 | 80.8% |

Walls a distance L apart add a rate of about v/L to each mode. This is the mean conductivity with them, taking the terms between branches as unchanged, beside that of an isotopically pure crystal.

| T (K) | Large crystal | L = 10 nm | L = 30 nm | L = 100 nm | L = 1,000 nm | No isotopes |
| --- | --- | --- | --- | --- | --- | --- |
| 100 | 9.35 | 0.774 | 1.60 | 3.22 | 7.31 | 9.49 |
| 300 | 2.53 | 0.756 | 1.16 | 1.70 | 2.38 | 2.54 |
| 600 | 1.42 | 0.696 | 0.927 | 1.17 | 1.39 | 1.43 |

#### Convergence

At 300 K, as means over directions in W/(m K):

| Run | Wave vectors | Range of the constants (Å) | As particles | Between branches | Total |
| --- | --- | --- | --- | --- | --- |
| Main | 80 | 5.91 | 2.274 | 0.252 | 2.526 |
| Coarser mesh | 27 | 5.91 | 1.530 | 0.261 | 1.791 |
| Coarser mesh and shorter range | 27 | 4.85 | 1.978 | 0.251 | 2.229 |

The runs' differences give an error bar on the mean at 300 K. Where the finer mesh gives more, what a mesh misses is taken to go as its spacing.

| Source | Arithmetic | Change (W/(m K)) |
| --- | --- | --- |
| Mesh, carried on to an endless one | (2.526 − 1.791)/(∛(80/27) − 1) | 1.685 |
| Range of the constants | 2.229 − 1.791 | 0.438 |

The root of the sum of their squares is 1.741 W/(m K).

A finite mesh misses the longest sound waves, and relaxation times treat collisions that keep the crystal momentum as if they resisted the flow. Both tend to make the value too low, and leaving out four-phonon scattering and defects makes it too high.

### The polymorph's values

| T (K) | Mean over directions (W/(m K)) | Share from coherence between branches | Spread among orderings |
| --- | --- | --- | --- |
| 100 | 10.2 | 1% | 0.32 |
| 200 | 4.13 | 5% | 0.12 |
| 300 | 2.72 | 10% | 0.071 |
| 600 | 1.52 | 22% | 0.035 |
| 900 | 1.15 | 32% | 0.023 |

At 300 K the mean is 2.7 ± 1.8 W/(m K). That bar is the mean's alone, and covers the mesh and the range of the third-order constants, but those constants weren't tested against DFT for ordering F3-1 or ordering F3-28. It doesn't cover the harmonic supercell's size, four-phonon scattering, the shift of frequencies with temperature or defects, which may matter more.

At 300 K ordering F3-1 conducts 2.20, 2.70 and 2.65 W/(m K) along its conventional axes a, b and c. Half of its particle part comes from mean free paths under 54 nm, and grains of 30 nm would bring the average over the orderings down to 1.24 W/(m K).

The error bar is the weighted mean of the orderings' own, which are 1.802 for ordering F3-1 and 1.741 for ordering F3-28. In ordering F3-1 a coarser mesh changes the value at 300 K by −28%, so it isn't converged to better than that. In ordering F3-1 a shorter range for the third-order constants changes the value by 23%, so it isn't converged in that range. In ordering F3-28 a coarser mesh changes the value at 300 K by −29%, so it isn't converged to better than that. In ordering F3-28 a shorter range for the third-order constants changes the value by 24%, so it isn't converged in that range. The potential has no spins, so magnetic order, its heat capacity and its coupling to the lattice are left out. No separate long-range electric term is added to the phonons, so the splitting of longitudinal from transverse optical modes is missing at Γ and rough near it. The values are for a perfect crystal, and assume that the phase survives at each temperature.



## Inelastic neutron scattering of polymorph F3

The phonons here are calculated in the learned interatomic potential that was used for the structure search.

A neutron that creates a phonon loses that phonon's energy, so the scattering at each momentum transfer Q maps the spectrum. For one mode of angular frequency ω and eigenvector e, the strength is |Σ b·exp(−Q·U·Q/2)·(Q·e)/√m|²·(n + 1)·ħ/(2ω). Σ runs over the primitive cell's N atoms, b is the natural element's coherent scattering length in pymatgen's table, U the atom's mean square displacement, m its mass and n the mode's occupation. The dynamical matrix is taken at Q with the atoms' positions in its phases, so e already holds the phase factor through which the atoms interfere. S(Q, E) is the sum of the strengths in an energy bin, averaged over the directions of Q, and divided by N and by the bin's width. Modes under 0.1 THz are left out.

Polymorph F3 is an ensemble of orderings. This covers ordering F3-1 (P1, 56 atoms) and ordering F3-28 (P1, 56 atoms), which stand for 89% and 11% of its weight at 300 K, each for itself and for any uncalculated orderings that are assigned to it.

### Ordering F3-1

The phonons are the learned potential's, from a supercell of 2184 atoms. In each of 40 shells of Q, 0.25 1/Å thick, 100 vectors were drawn at random. The table gives S(Q, E) in thousandths of fm² per meV and atom, averaged over ranges of Q in 1/Å. Empty rows are skipped. Below the optical modes the scattering comes from few of the vectors, and is the least sure. Warming fills the low modes, but its thermal factor also weakens every one-phonon line, so the warm spectrum can lie under the cold one at high energies.

| Energy (meV) | 20 K, Q 0 to 2 | 20 K, Q 2 to 4 | 20 K, Q 4 to 6 | 20 K, Q 6 to 8 | 20 K, Q 8 to 10 | 300 K, Q 2 to 10 |
| --- | --- | --- | --- | --- | --- | --- |
| 0.0 to 1.8 | 0.1 | 2.9 | 4.6 | 15.5 | 67.2 | 153.6 |
| 1.8 to 3.7 | 0.7 | 7.7 | 18.8 | 27.3 | 51.8 | 137.5 |
| 3.7 to 5.5 | 1.2 | 10.1 | 31.0 | 61.5 | 89.1 | 181.4 |
| 5.5 to 7.4 | 1.1 | 11.5 | 26.7 | 48.6 | 80.9 | 124.4 |
| 7.4 to 9.2 | 1.2 | 10.0 | 30.6 | 50.3 | 77.6 | 103.5 |
| 9.2 to 11.1 | 1.1 | 10.8 | 29.9 | 48.7 | 77.5 | 85.2 |
| 11.1 to 12.9 | 1.9 | 15.1 | 43.7 | 76.1 | 116.2 | 111.4 |
| 12.9 to 14.8 | 2.9 | 21.2 | 55.3 | 107.1 | 151.1 | 133.5 |
| 14.8 to 16.6 | 2.5 | 17.8 | 48.5 | 85.7 | 132.4 | 102.9 |
| 16.6 to 18.4 | 2.5 | 17.9 | 46.8 | 86.3 | 130.3 | 94.3 |
| 18.4 to 20.3 | 3.0 | 19.3 | 50.6 | 93.2 | 133.2 | 91.7 |
| 20.3 to 22.1 | 2.7 | 16.1 | 40.9 | 76.9 | 115.2 | 72.0 |
| 22.1 to 24.0 | 2.9 | 17.8 | 45.1 | 83.5 | 123.3 | 74.6 |
| 24.0 to 25.8 | 2.4 | 16.4 | 41.3 | 76.8 | 113.6 | 66.7 |
| 25.8 to 27.7 | 1.7 | 12.2 | 30.9 | 56.9 | 88.5 | 48.6 |
| 27.7 to 29.5 | 2.6 | 18.6 | 46.5 | 90.8 | 133.9 | 72.2 |
| 29.5 to 31.3 | 2.0 | 12.9 | 33.3 | 62.1 | 92.0 | 48.6 |
| 31.3 to 33.2 | 1.4 | 9.1 | 22.6 | 43.3 | 66.5 | 33.6 |
| 33.2 to 35.0 | 1.1 | 7.7 | 19.2 | 36.1 | 55.1 | 27.2 |
| 35.0 to 36.9 | 0.9 | 6.0 | 15.2 | 27.7 | 42.3 | 20.7 |
| 36.9 to 38.7 | 0.6 | 4.4 | 11.5 | 21.1 | 32.6 | 15.5 |
| 38.7 to 40.6 | 0.7 | 5.9 | 14.1 | 24.9 | 39.3 | 18.5 |
| 40.6 to 42.4 | 0.8 | 5.5 | 14.2 | 25.0 | 38.6 | 18.2 |
| 42.4 to 44.3 | 0.4 | 2.5 | 6.4 | 11.8 | 18.4 | 8.7 |
| 44.3 to 46.1 | 0.3 | 2.4 | 6.1 | 10.7 | 16.2 | 7.8 |
| 46.1 to 47.9 | 0.2 | 1.7 | 4.3 | 8.0 | 12.3 | 5.7 |
| 47.9 to 49.8 | 0.1 | 1.0 | 2.4 | 4.5 | 6.9 | 3.2 |
| 49.8 to 51.6 | 0.0 | 0.4 | 0.9 | 1.5 | 2.5 | 1.0 |
| 51.6 to 53.5 | 0.3 | 1.4 | 4.1 | 6.7 | 10.1 | 4.5 |
| 53.5 to 55.3 | 0.1 | 0.5 | 1.8 | 3.1 | 4.7 | 2.0 |
| 55.3 to 57.2 | 0.1 | 0.5 | 1.7 | 2.9 | 4.2 | 1.7 |
| 57.2 to 59.0 | 0.1 | 0.5 | 1.6 | 2.7 | 3.9 | 1.6 |
| 59.0 to 60.8 | 0.1 | 0.5 | 1.7 | 2.7 | 4.7 | 1.8 |
| 66.4 to 68.2 | 0.0 | 0.2 | 0.7 | 1.0 | 1.6 | 0.6 |
| 68.2 to 70.1 | 0.3 | 1.0 | 3.5 | 4.6 | 7.8 | 3.0 |
| 70.1 to 71.9 | 0.1 | 0.4 | 1.4 | 1.8 | 3.1 | 1.2 |

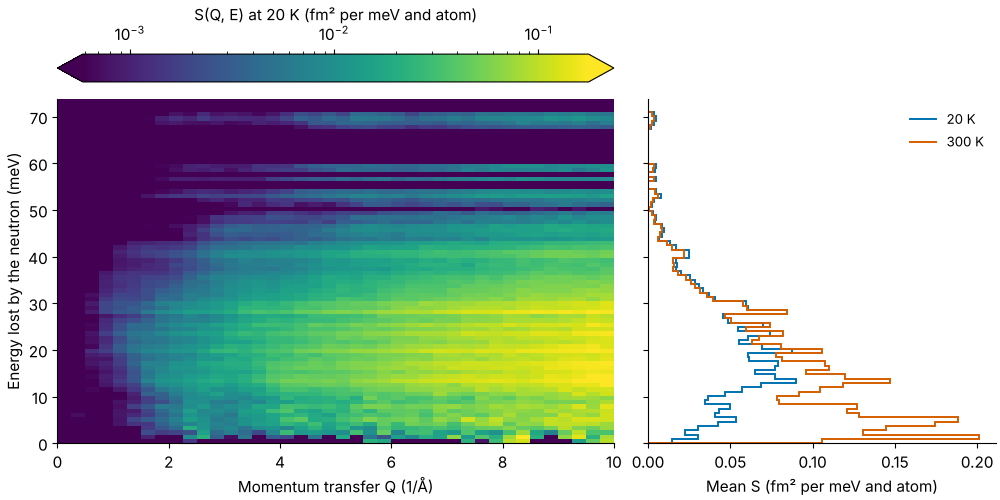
The coherent one-phonon scattering by a powder of ordering F3-1 at 20 K (left, on a logarithmic scale), and its mean over Q from 2 to 10 1/Å at two temperatures (right). The speckle comes from sampling 100 vectors in each shell of Q.

These are the peaks of the mean spectrum at 20 K. A peak is a bin, 0.92 meV wide, that stands over three combined standard errors above the dip between it and any higher one. The search starts after the first bin that lies wholly above 0.1 THz, and at most the ten highest are listed.

| Energy (meV) | THz | S (fm² per meV and atom) | Standard error of S over ten batches of directions |
| --- | --- | --- | --- |
| 5.1 | 1.23 | 0.0532 | ±0.0021 |
| 7.8 | 1.89 | 0.0499 | ±0.0012 |
| 13.4 | 3.23 | 0.0902 | ±0.0010 |
| 17.1 | 4.12 | 0.0790 | ±0.0009 |
| 19.8 | 4.79 | 0.0872 | ±0.0008 |
| 23.5 | 5.68 | 0.0743 | ±0.0007 |
| 25.4 | 6.13 | 0.0696 | ±0.0012 |
| 28.1 | 6.80 | 0.0844 | ±0.0015 |
| 41.0 | 9.92 | 0.0249 | ±0.0002 |
| 45.6 | 11.03 | 0.0095 | ±0.0001 |

### Ordering F3-28

The phonons are the learned potential's, from a supercell of 2184 atoms. In each of 40 shells of Q, 0.25 1/Å thick, 100 vectors were drawn at random. The table gives S(Q, E) in thousandths of fm² per meV and atom, averaged over ranges of Q in 1/Å. Empty rows are skipped. Below the optical modes the scattering comes from few of the vectors, and is the least sure. Warming fills the low modes, but its thermal factor also weakens every one-phonon line, so the warm spectrum can lie under the cold one at high energies.

| Energy (meV) | 20 K, Q 0 to 2 | 20 K, Q 2 to 4 | 20 K, Q 4 to 6 | 20 K, Q 6 to 8 | 20 K, Q 8 to 10 | 300 K, Q 2 to 10 |
| --- | --- | --- | --- | --- | --- | --- |
| 0.0 to 1.8 | 0.2 | 3.2 | 5.3 | 5.7 | 48.8 | 110.7 |
| 1.8 to 3.7 | 0.7 | 6.9 | 19.5 | 33.6 | 61.0 | 156.6 |
| 3.7 to 5.5 | 1.2 | 10.5 | 30.2 | 59.1 | 85.9 | 176.0 |
| 5.5 to 7.4 | 1.1 | 11.4 | 27.6 | 51.7 | 81.2 | 126.9 |
| 7.4 to 9.2 | 1.2 | 10.1 | 30.0 | 47.0 | 77.5 | 100.7 |
| 9.2 to 11.1 | 1.2 | 11.0 | 32.8 | 52.7 | 83.6 | 92.1 |
| 11.1 to 12.9 | 1.9 | 15.5 | 42.2 | 79.0 | 115.8 | 111.6 |
| 12.9 to 14.8 | 2.7 | 20.3 | 53.5 | 100.8 | 146.3 | 127.5 |
| 14.8 to 16.6 | 2.6 | 19.3 | 50.9 | 92.8 | 140.0 | 110.1 |
| 16.6 to 18.5 | 2.5 | 18.0 | 46.8 | 87.6 | 128.6 | 94.3 |
| 18.5 to 20.3 | 3.0 | 17.9 | 47.9 | 86.2 | 127.5 | 85.9 |
| 20.3 to 22.1 | 2.4 | 15.3 | 39.8 | 74.8 | 108.7 | 69.2 |
| 22.1 to 24.0 | 3.0 | 18.8 | 47.1 | 87.8 | 129.1 | 78.5 |
| 24.0 to 25.8 | 2.3 | 15.5 | 39.1 | 72.2 | 105.6 | 62.2 |
| 25.8 to 27.7 | 3.1 | 21.8 | 54.4 | 101.0 | 158.8 | 86.4 |
| 27.7 to 29.5 | 1.9 | 13.7 | 34.5 | 65.4 | 97.4 | 52.3 |
| 29.5 to 31.4 | 1.9 | 12.3 | 31.3 | 59.2 | 89.2 | 46.5 |
| 31.4 to 33.2 | 1.1 | 7.6 | 19.1 | 37.2 | 56.6 | 28.7 |
| 33.2 to 35.1 | 1.0 | 7.3 | 18.1 | 33.9 | 50.8 | 25.5 |
| 35.1 to 36.9 | 0.9 | 5.8 | 15.2 | 28.1 | 41.8 | 20.7 |
| 36.9 to 38.8 | 0.7 | 5.0 | 12.4 | 22.5 | 35.0 | 16.5 |
| 38.8 to 40.6 | 0.8 | 6.6 | 16.0 | 28.1 | 44.2 | 20.9 |
| 40.6 to 42.5 | 0.7 | 4.9 | 12.5 | 22.4 | 34.5 | 16.2 |
| 42.5 to 44.3 | 0.3 | 1.9 | 5.0 | 8.8 | 13.6 | 6.5 |
| 44.3 to 46.1 | 0.3 | 2.5 | 6.5 | 11.4 | 17.2 | 8.3 |
| 46.1 to 48.0 | 0.2 | 1.4 | 3.7 | 6.7 | 10.1 | 4.7 |
| 48.0 to 49.8 | 0.1 | 1.0 | 2.3 | 4.7 | 7.1 | 3.2 |
| 49.8 to 51.7 | 0.0 | 0.3 | 0.7 | 1.3 | 1.9 | 0.8 |
| 51.7 to 53.5 | 0.4 | 1.8 | 5.4 | 8.9 | 13.4 | 5.9 |
| 53.5 to 55.4 | 0.1 | 0.3 | 0.9 | 1.4 | 2.2 | 1.0 |
| 55.4 to 57.2 | 0.1 | 0.6 | 1.8 | 3.0 | 4.6 | 1.8 |
| 57.2 to 59.1 | 0.1 | 0.5 | 1.7 | 2.6 | 4.5 | 1.7 |
| 59.1 to 60.9 | 0.1 | 0.5 | 1.7 | 2.6 | 4.3 | 1.7 |
| 66.4 to 68.3 | 0.1 | 0.2 | 0.7 | 1.0 | 1.6 | 0.6 |
| 68.3 to 70.1 | 0.2 | 1.0 | 3.5 | 4.5 | 7.7 | 3.0 |
| 70.1 to 72.0 | 0.1 | 0.4 | 1.3 | 1.8 | 3.1 | 1.2 |

These are the peaks of the mean spectrum at 20 K. A peak is a bin, 0.92 meV wide, that stands over three combined standard errors above the dip between it and any higher one. The search starts after the first bin that lies wholly above 0.1 THz, and at most the ten highest are listed.

| Energy (meV) | THz | S (fm² per meV and atom) | Standard error of S over ten batches of directions |
| --- | --- | --- | --- |
| 5.1 | 1.23 | 0.0498 | ±0.0021 |
| 7.8 | 1.90 | 0.0478 | ±0.0015 |
| 13.4 | 3.24 | 0.0853 | ±0.0009 |
| 17.1 | 4.13 | 0.0781 | ±0.0005 |
| 19.8 | 4.80 | 0.0757 | ±0.0010 |
| 23.5 | 5.69 | 0.0784 | ±0.0009 |
| 26.3 | 6.36 | 0.0971 | ±0.0011 |
| 30.0 | 7.25 | 0.0563 | ±0.0011 |
| 33.7 | 8.14 | 0.0327 | ±0.0004 |
| 40.1 | 9.71 | 0.0250 | ±0.0003 |

### Limits

The bars cover the sampling alone. Incoherent scattering, absorption, scattering by several phonons and the modes' widths are left out, as is which Q and E an instrument can reach. No separate long-range electric term is added to the phonons, so the splitting of longitudinal from transverse optical modes is missing at Γ and rough near it. The potential has no spins, and magnetic scattering is left out.

## Powder patterns and thermal motion of polymorph F3

DFT here is VASP in r²SCAN+rVV10.

The phonons here are calculated in the learned interatomic potential that was used for the structure search.

A powder pattern is how a laboratory would recognise the phase. The lines' places follow from the cell by Bragg's law, λ = 2d sin θ, and their strengths from the structure factor F = Σ f·exp(−2π² g·U·g)·exp(2πi g·r), summed over the atoms. Here g is the reciprocal vector of length 1/d, r an atom's place, U its tensor of mean square displacements, and f its scattering strength. For X-rays f starts at the atomic number and falls with sin θ/λ, and for neutrons it's a fixed length, which doesn't grow with the atomic number. Both come from standard tables for neutral, natural atoms. The wavelength is set to λ = 1.5406 Å (copper Kα₁) throughout.

Polymorph F3 is an ensemble of orderings. Patterns were simulated for ordering F3-1 (P1, 56 atoms) and ordering F3-28 (P1, 56 atoms), which stand for 89% and 11% of its weight at 300 K, each for itself and for any uncalculated orderings that are assigned to it. The drawn pattern is their sum with those weights. Each is a periodic ordering, so disorder within a crystal isn't included.

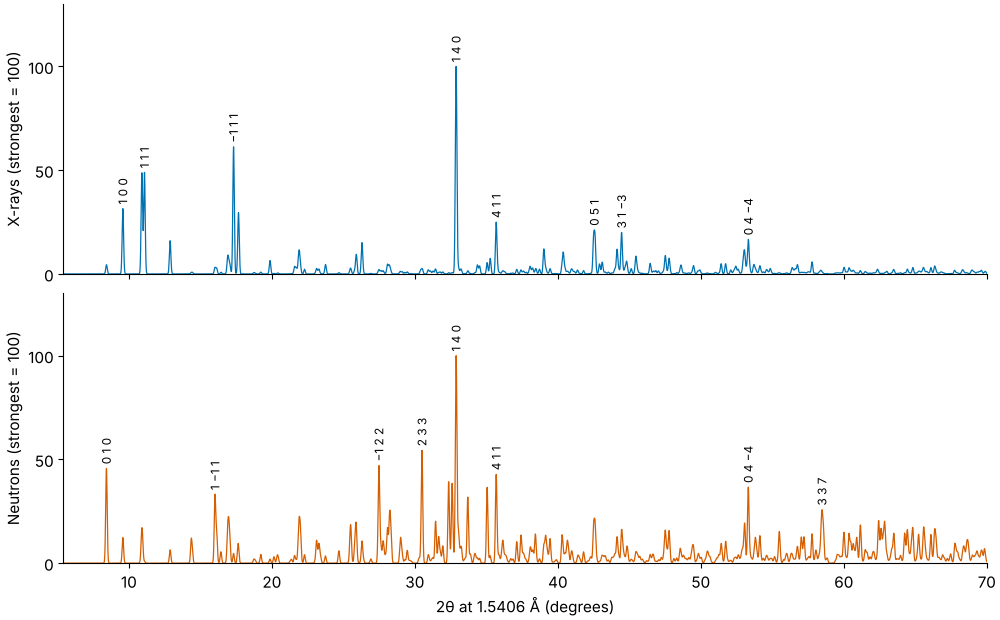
The calculated powder pattern of ordering F3-1 and ordering F3-28, added by their weights as separate crystallites, for X-rays (top) and neutrons (bottom). Lines are given a full width of 0.12°, and some strong peaks are labelled, in the conventional cell of ordering F3-1, by the reflection that adds the most at their top.

### Ordering F3-1

DFT's static cell, in P1, has a = 10.120, b = 11.208 and c = 11.220 Å, with α = 75.2°, β = 70.2° and γ = 70.8°. The thermal strain comes from the learned potential's phonons in twelve strained cells. To first order it is the elastic compliance times Σ E·γ/V, where E is a mode's energy with its zero-point part, γ its Grüneisen tensor and V the volume. At 300 K that gives 0.48%, 0.46% and 0.44% along a, b and c. The cell then has a = 10.169, b = 11.260 and c = 11.270 Å, with α = 75.1°, β = 70.3° and γ = 70.8°, which is 1.4% larger in volume. The fractional coordinates are left as DFT's.

#### Thermal motion

An atom of mass m has U = Σ E·e·e*/(m·ω²), averaged over the mesh's wave vectors and summed over the branches, where E is a mode's energy with its zero-point part and e the atom's part of its eigenvector. These come from the learned potential's harmonic phonons, on a mesh of 8×6×6. A finite mesh misses a little of the longest waves' motion. At 300 K the distinct sites have the following, in Å², with B = 8π²U for the mean.

| Element and Wyckoff letter | x | y | z | Least U | Middle | Greatest | Mean U | B |
| --- | --- | --- | --- | --- | --- | --- | --- | --- |
| P a | 0.8652 | 0.9975 | 0.4310 | 0.0068 | 0.0077 | 0.0139 | 0.0095 | 0.75 |
| P a | 0.8684 | 0.4478 | 0.9358 | 0.0070 | 0.0076 | 0.0138 | 0.0095 | 0.75 |
| S a | 0.2746 | 0.1071 | 0.8463 | 0.0084 | 0.0093 | 0.0149 | 0.0108 | 0.86 |
| S a | 0.7399 | 0.7816 | 0.2771 | 0.0080 | 0.0089 | 0.0148 | 0.0106 | 0.84 |
| S a | 0.3768 | 0.8868 | 0.6347 | 0.0060 | 0.0065 | 0.0079 | 0.0068 | 0.54 |
| S a | 0.6386 | 0.9928 | 0.4826 | 0.0062 | 0.0076 | 0.0086 | 0.0075 | 0.59 |
| S a | 0.4964 | 0.0465 | 0.7870 | 0.0078 | 0.0095 | 0.0135 | 0.0103 | 0.81 |
| S a | 0.5193 | 0.8359 | 0.3369 | 0.0083 | 0.0084 | 0.0125 | 0.0098 | 0.77 |
| S a | 0.1017 | 0.8945 | 0.8882 | 0.0081 | 0.0085 | 0.0103 | 0.0090 | 0.71 |
| S a | 0.2716 | 0.3518 | 0.5970 | 0.0083 | 0.0090 | 0.0144 | 0.0106 | 0.84 |
| S a | 0.7255 | 0.5172 | 0.5132 | 0.0075 | 0.0089 | 0.0156 | 0.0106 | 0.84 |
| S a | 0.3713 | 0.1365 | 0.3829 | 0.0060 | 0.0067 | 0.0080 | 0.0069 | 0.54 |
| S a | 0.6387 | 0.7474 | 0.7461 | 0.0060 | 0.0070 | 0.0075 | 0.0068 | 0.54 |
| S a | 0.4938 | 0.2942 | 0.5356 | 0.0077 | 0.0087 | 0.0129 | 0.0098 | 0.77 |
| S a | 0.5062 | 0.5833 | 0.5764 | 0.0075 | 0.0084 | 0.0137 | 0.0099 | 0.78 |
| S a | 0.1619 | 0.6767 | 0.6781 | 0.0089 | 0.0094 | 0.0103 | 0.0095 | 0.75 |
| S a | 0.9097 | 0.0014 | 0.2308 | 0.0087 | 0.0097 | 0.0116 | 0.0100 | 0.79 |
| S a | 0.8477 | 0.1908 | 0.4431 | 0.0079 | 0.0093 | 0.0117 | 0.0096 | 0.76 |
| S a | 0.2710 | 0.6023 | 0.3485 | 0.0082 | 0.0091 | 0.0149 | 0.0107 | 0.85 |
| S a | 0.7288 | 0.2800 | 0.7721 | 0.0082 | 0.0091 | 0.0146 | 0.0106 | 0.84 |
| S a | 0.3695 | 0.3895 | 0.1308 | 0.0061 | 0.0067 | 0.0080 | 0.0069 | 0.55 |
| S a | 0.6317 | 0.4869 | 0.9831 | 0.0067 | 0.0076 | 0.0083 | 0.0075 | 0.59 |
| S a | 0.4924 | 0.5436 | 0.2860 | 0.0078 | 0.0089 | 0.0135 | 0.0101 | 0.80 |
| S a | 0.5080 | 0.3394 | 0.8307 | 0.0080 | 0.0088 | 0.0127 | 0.0099 | 0.78 |
| S a | 0.0935 | 0.3884 | 0.3911 | 0.0082 | 0.0087 | 0.0101 | 0.0090 | 0.71 |
| S a | 0.9046 | 0.2465 | 0.9818 | 0.0074 | 0.0093 | 0.0124 | 0.0097 | 0.77 |
| S a | 0.2724 | 0.8547 | 0.1025 | 0.0083 | 0.0093 | 0.0148 | 0.0108 | 0.85 |
| S a | 0.7339 | 0.0300 | 0.0237 | 0.0081 | 0.0096 | 0.0148 | 0.0109 | 0.86 |
| S a | 0.3706 | 0.6414 | 0.8829 | 0.0059 | 0.0065 | 0.0078 | 0.0067 | 0.53 |
| S a | 0.6342 | 0.2450 | 0.2349 | 0.0061 | 0.0070 | 0.0078 | 0.0069 | 0.55 |
| S a | 0.4941 | 0.7945 | 0.0416 | 0.0079 | 0.0093 | 0.0135 | 0.0102 | 0.81 |
| S a | 0.5109 | 0.0873 | 0.0846 | 0.0082 | 0.0098 | 0.0132 | 0.0104 | 0.82 |
| S a | 0.1598 | 0.1783 | 0.1706 | 0.0087 | 0.0095 | 0.0104 | 0.0095 | 0.75 |
| S a | 0.9051 | 0.4915 | 0.7340 | 0.0072 | 0.0084 | 0.0129 | 0.0095 | 0.75 |
| Cl a | 0.9121 | 0.7157 | 0.4979 | 0.0086 | 0.0096 | 0.0139 | 0.0107 | 0.85 |
| Cl a | 0.0958 | 0.1353 | 0.6325 | 0.0082 | 0.0101 | 0.0113 | 0.0099 | 0.78 |
| Cl a | 0.8609 | 0.9500 | 0.7062 | 0.0090 | 0.0099 | 0.0146 | 0.0112 | 0.88 |
| Cl a | 0.1707 | 0.9299 | 0.4369 | 0.0091 | 0.0111 | 0.0129 | 0.0111 | 0.87 |
| Cl a | 0.0937 | 0.6396 | 0.1363 | 0.0086 | 0.0094 | 0.0112 | 0.0097 | 0.77 |
| Cl a | 0.8541 | 0.4528 | 0.2066 | 0.0091 | 0.0107 | 0.0135 | 0.0111 | 0.88 |
| Cl a | 0.1609 | 0.4435 | 0.9368 | 0.0085 | 0.0109 | 0.0131 | 0.0108 | 0.86 |
| Cl a | 0.8561 | 0.7183 | 0.9509 | 0.0090 | 0.0105 | 0.0138 | 0.0111 | 0.88 |
| Ti a | 0.3766 | 0.1156 | 0.6072 | 0.0070 | 0.0076 | 0.0083 | 0.0077 | 0.60 |
| Ti a | 0.1156 | 0.8970 | 0.6718 | 0.0068 | 0.0077 | 0.0113 | 0.0086 | 0.68 |
| Ti a | 0.6310 | 0.0198 | 0.2582 | 0.0062 | 0.0073 | 0.0077 | 0.0071 | 0.56 |
| Ti a | 0.3718 | 0.6166 | 0.1106 | 0.0071 | 0.0076 | 0.0083 | 0.0077 | 0.61 |
| Ti a | 0.6285 | 0.2645 | 0.0087 | 0.0061 | 0.0075 | 0.0077 | 0.0071 | 0.56 |
| Ti a | 0.1120 | 0.3957 | 0.1779 | 0.0065 | 0.0077 | 0.0114 | 0.0085 | 0.67 |
| Ti a | 0.9027 | 0.2250 | 0.2152 | 0.0072 | 0.0079 | 0.0117 | 0.0089 | 0.71 |
| Ti a | 0.1109 | 0.6791 | 0.8968 | 0.0067 | 0.0075 | 0.0114 | 0.0085 | 0.67 |
| V a | 0.8991 | 0.7190 | 0.7218 | 0.0068 | 0.0080 | 0.0109 | 0.0086 | 0.68 |
| V a | 0.1152 | 0.1660 | 0.3973 | 0.0067 | 0.0071 | 0.0110 | 0.0083 | 0.65 |
| Nb a | 0.6376 | 0.7515 | 0.5243 | 0.0051 | 0.0063 | 0.0068 | 0.0061 | 0.48 |
| Nb a | 0.6301 | 0.5263 | 0.7493 | 0.0053 | 0.0063 | 0.0065 | 0.0060 | 0.48 |
| Ta a | 0.3750 | 0.8668 | 0.8622 | 0.0061 | 0.0064 | 0.0068 | 0.0065 | 0.51 |
| Ta a | 0.3719 | 0.3619 | 0.3565 | 0.0058 | 0.0064 | 0.0068 | 0.0063 | 0.50 |

| T (K) | Mean U of P | Mean U of S | Mean U of Cl | Mean U of Ti | Mean U of V | Mean U of Nb | Mean U of Ta |
| --- | --- | --- | --- | --- | --- | --- | --- |
| 0 | 0.0025 | 0.0026 | 0.0029 | 0.0020 | 0.0020 | 0.0012 | 0.0010 |
| 100 | 0.0040 | 0.0040 | 0.0044 | 0.0033 | 0.0034 | 0.0023 | 0.0023 |
| 200 | 0.0066 | 0.0065 | 0.0074 | 0.0056 | 0.0058 | 0.0041 | 0.0043 |
| 300 | 0.0095 | 0.0093 | 0.0107 | 0.0080 | 0.0084 | 0.0060 | 0.0064 |
| 400 | 0.0124 | 0.0122 | 0.0140 | 0.0105 | 0.0111 | 0.0080 | 0.0085 |
| 600 | 0.0183 | 0.0180 | 0.0208 | 0.0156 | 0.0164 | 0.0119 | 0.0127 |
| 900 | 0.0273 | 0.0268 | 0.0311 | 0.0233 | 0.0246 | 0.0178 | 0.0190 |

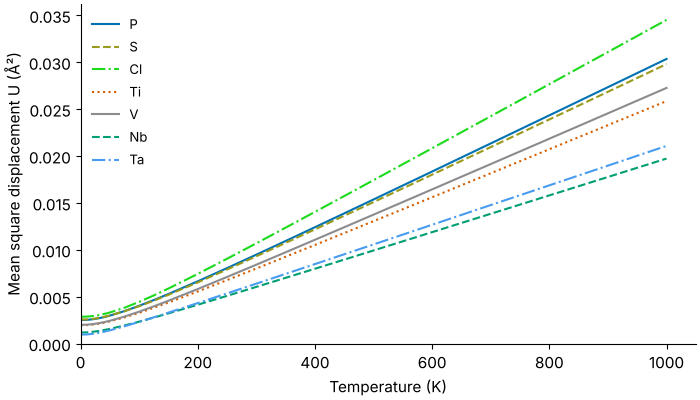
The harmonic mean square displacement along one direction in ordering F3-1, averaged over directions and over each element's atoms. What remains at 0 K is zero-point motion.

#### The strongest X-ray line, worked through

For −1 1 1, d = 5.1151 Å, so 2θ = 17.32° and sin θ/λ = 0.0977 per Å. Each element's sum is over its atoms in the calculated cell of 56, and holds their phases and thermal factors.

| Element | f (electrons) | Sum, real part | Imaginary part |
| --- | --- | --- | --- |
| P | 13.21 | −1.899 | −0.478 |
| S | 14.25 | −4.165 | 1.741 |
| Cl | 15.30 | 0.325 | −1.731 |
| Ti | 19.49 | −6.231 | 0.533 |
| V | 20.56 | −1.898 | 0.061 |
| Nb | 37.76 | −1.251 | −1.547 |
| Ta | 68.95 | −1.172 | 1.608 |

Adding f times each sum gives |F| = 372.2 electrons. The line's strength is |F|² times the number of equivalent reflections, 2, times the Lorentz and polarisation factor (1 + cos²2θ)/(sin²θ·cos θ) = 85.3. Neutrons have the same form without the factor 1 + cos²2θ.

#### Lines

From 2θ = 3.1° to 70°, 634 distinct reflections reach 1% of the strongest for X-rays or for neutrons. These are the 150 strongest. Reflections that overlap are listed apart.

| h k l | d (Å) | 2θ (°) | Equivalents | X-ray F (electrons) | X-ray strength (strongest = 100) | Neutron F (fm) | Neutron strength (strongest = 100) |
| --- | --- | --- | --- | --- | --- | --- | --- |
| 0 1 0 | 10.4896 | 8.42 | 2 | 25.1 | 2.0 | 26.9 | 60.0 |
| 0 0 1 | 10.4651 | 8.44 | 2 | 28.3 | 2.5 | 19.7 | 31.9 |
| 1 0 0 | 9.2265 | 9.58 | 2 | 146.9 | 51.9 | 18.3 | 21.6 |
| 1 0 1 | 8.1286 | 10.88 | 2 | 30.5 | 1.7 | 14.0 | 9.8 |
| 0 1 1 | 8.1031 | 10.91 | 2 | 202.8 | 76.1 | 15.2 | 11.4 |
| 1 1 0 | 8.0753 | 10.95 | 2 | 27.9 | 1.4 | 16.2 | 13.0 |
| 1 1 1 | 7.9724 | 11.09 | 2 | 210.3 | 79.1 | 4.5 | 1.0 |
| 0 1 −1 | 6.8666 | 12.88 | 2 | 143.7 | 27.3 | 18.0 | 11.6 |
| 1 −1 0 | 6.1621 | 14.36 | 2 | 27.5 | 0.8 | 27.0 | 20.9 |
| 1 0 −1 | 6.1290 | 14.44 | 2 | 30.7 | 1.0 | 15.5 | 6.9 |
| 1 −1 1 | 5.5289 | 16.02 | 2 | 76.6 | 5.0 | 50.5 | 59.2 |
| 1 1 −1 | 5.4883 | 16.14 | 2 | 76.7 | 4.9 | 34.0 | 26.4 |
| 1 1 2 | 5.3922 | 16.43 | 2 | 21.1 | 0.4 | 19.8 | 8.6 |
| 0 2 0 | 5.2448 | 16.89 | 2 | 89.6 | 6.1 | 24.7 | 12.8 |
| 0 0 2 | 5.2326 | 16.93 | 2 | 107.2 | 8.7 | 29.1 | 17.6 |
| 1 0 2 | 5.2140 | 16.99 | 2 | 79.7 | 4.8 | 34.2 | 24.2 |
| 1 2 0 | 5.1917 | 17.06 | 2 | 92.1 | 6.3 | 26.0 | 13.9 |
| −1 1 1 | 5.1151 | 17.32 | 2 | 372.2 | 100.0 | 20.6 | 8.4 |
| 0 1 2 | 5.0231 | 17.64 | 2 | 35.4 | 0.9 | 20.1 | 7.7 |
| 2 1 1 | 5.0169 | 17.66 | 2 | 261.3 | 47.4 | 17.0 | 5.5 |
| 2 0 0 | 4.6133 | 19.22 | 2 | 52.1 | 1.6 | 21.1 | 7.3 |
| 1 2 2 | 4.4641 | 19.87 | 2 | 140.1 | 10.7 | 14.7 | 3.3 |
| 1 −2 0 | 4.1134 | 21.59 | 2 | 116.4 | 6.2 | 22.8 | 6.7 |
| 2 0 2 | 4.0643 | 21.85 | 2 | 127.6 | 7.3 | 34.5 | 15.1 |
| 0 2 2 | 4.0516 | 21.92 | 2 | 179.1 | 14.2 | 46.4 | 27.0 |
| 2 2 0 | 4.0376 | 22.00 | 2 | 111.1 | 5.4 | 44.5 | 24.8 |
| 2 2 2 | 3.9862 | 22.28 | 2 | 97.0 | 4.0 | 24.4 | 7.2 |
| 2 −1 1 | 3.8430 | 23.13 | 2 | 94.1 | 3.5 | 37.6 | 16.0 |
| 2 1 −1 | 3.8157 | 23.29 | 2 | 93.1 | 3.4 | 36.3 | 14.7 |
| 1 3 0 | 3.6028 | 24.69 | 2 | 46.1 | 0.7 | 33.5 | 11.2 |
| 0 3 1 | 3.4930 | 25.48 | 2 | 90.8 | 2.7 | 36.3 | 12.4 |
| 0 1 3 | 3.4858 | 25.53 | 2 | 84.3 | 2.3 | 47.4 | 21.0 |
| 2 1 3 | 3.4539 | 25.77 | 2 | 71.8 | 1.6 | 27.1 | 6.8 |
| 2 3 1 | 3.4410 | 25.87 | 2 | 82.1 | 2.1 | 44.4 | 18.0 |
| −2 1 1 | 3.4360 | 25.91 | 2 | 201.4 | 12.7 | 40.2 | 14.7 |
| 3 1 1 | 3.3860 | 26.30 | 2 | 288.7 | 25.3 | 46.5 | 19.2 |
| −1 2 2 | 3.2418 | 27.49 | 2 | 103.2 | 2.9 | 99.5 | 80.5 |
| 2 3 0 | 3.2312 | 27.58 | 2 | 33.2 | 0.3 | 29.9 | 7.2 |
| 1 −2 2 | 3.2259 | 27.63 | 2 | 93.0 | 2.4 | 36.2 | 10.6 |
| 1 2 −2 | 3.2097 | 27.77 | 2 | 97.9 | 2.6 | 47.5 | 18.0 |
| 3 1 0 | 3.1893 | 27.95 | 2 | 30.1 | 0.2 | 28.5 | 6.4 |
| 3 2 2 | 3.1753 | 28.08 | 2 | 166.2 | 7.3 | 62.1 | 30.1 |
| 1 −1 3 | 3.1583 | 28.23 | 2 | 89.2 | 2.1 | 61.1 | 28.9 |
| 0 3 2 | 3.1562 | 28.25 | 2 | 35.4 | 0.3 | 29.0 | 6.5 |
| 1 3 −1 | 3.1484 | 28.32 | 2 | 79.7 | 1.6 | 53.4 | 21.9 |
| 2 −2 0 | 3.0811 | 28.96 | 2 | 81.3 | 1.6 | 32.1 | 7.6 |
| 3 0 0 | 3.0755 | 29.01 | 2 | 58.0 | 0.8 | 49.0 | 17.6 |
| 2 0 −2 | 3.0645 | 29.12 | 2 | 84.1 | 1.7 | 29.8 | 6.5 |
| 2 3 3 | 2.9286 | 30.50 | 2 | 62.7 | 0.9 | 114.2 | 87.1 |
| −1 1 3 | 2.9264 | 30.52 | 2 | 124.1 | 3.4 | 42.0 | 11.8 |
| 2 −1 3 | 2.8425 | 31.45 | 2 | 61.1 | 0.8 | 73.0 | 33.7 |
| 2 3 −1 | 2.8243 | 31.65 | 2 | 72.5 | 1.1 | 61.2 | 23.3 |
| 3 1 −1 | 2.7988 | 31.95 | 2 | 90.0 | 1.6 | 50.2 | 15.4 |
| 2 −2 2 | 2.7645 | 32.36 | 2 | 66.0 | 0.8 | 110.3 | 72.8 |
| 2 2 −2 | 2.7442 | 32.60 | 2 | 68.7 | 0.9 | 110.3 | 71.8 |
| 1 0 4 | 2.7230 | 32.87 | 2 | 678.3 | 86.6 | 126.2 | 92.6 |
| 1 4 0 | 2.7200 | 32.90 | 2 | 683.6 | 87.7 | 131.3 | 100.0 |
| 1 4 2 | 2.7088 | 33.04 | 2 | 103.8 | 2.0 | 42.3 | 10.3 |
| 1 2 4 | 2.7086 | 33.04 | 2 | 104.3 | 2.0 | 37.8 | 8.2 |
| 0 3 3 | 2.7010 | 33.14 | 2 | 51.3 | 0.5 | 34.1 | 6.6 |
| 2 4 2 | 2.6916 | 33.26 | 2 | 108.9 | 2.2 | 41.4 | 9.8 |
| 3 3 3 | 2.6575 | 33.70 | 2 | 109.9 | 2.2 | 99.9 | 55.4 |
| 2 0 4 | 2.6070 | 34.37 | 2 | 206.0 | 7.2 | 29.1 | 4.5 |
| −2 2 2 | 2.5575 | 35.06 | 2 | 230.2 | 8.7 | 110.2 | 62.6 |
| −3 1 1 | 2.5426 | 35.27 | 2 | 272.0 | 11.9 | 27.5 | 3.9 |
| 4 1 1 | 2.5141 | 35.68 | 2 | 512.2 | 41.3 | 123.6 | 76.2 |
| 3 2 4 | 2.4820 | 36.16 | 2 | 107.6 | 1.8 | 56.0 | 15.3 |
| 3 −1 3 | 2.4199 | 37.12 | 2 | 148.0 | 3.2 | 54.3 | 13.7 |
| 3 3 −1 | 2.4018 | 37.41 | 2 | 127.5 | 2.3 | 43.9 | 8.8 |
| −2 3 1 | 2.4012 | 37.42 | 2 | 78.5 | 0.9 | 55.7 | 14.2 |
| −1 3 3 | 2.3405 | 38.43 | 2 | 119.0 | 1.9 | 74.2 | 24.0 |
| 4 0 0 | 2.3066 | 39.02 | 2 | 393.7 | 20.0 | 60.9 | 15.8 |
| 3 −2 2 | 2.2996 | 39.14 | 2 | 189.0 | 4.6 | 74.2 | 23.2 |
| 4 3 3 | 2.2936 | 39.25 | 2 | 75.8 | 0.7 | 44.8 | 8.4 |
| 3 2 −2 | 2.2821 | 39.45 | 2 | 180.8 | 4.1 | 70.1 | 20.4 |
| 1 5 1 | 2.2367 | 40.29 | 2 | 151.1 | 2.7 | 52.1 | 10.9 |
| 1 1 5 | 2.2364 | 40.30 | 2 | 148.3 | 2.6 | 54.3 | 11.8 |
| 2 4 4 | 2.2321 | 40.38 | 2 | 326.6 | 12.8 | 36.5 | 5.3 |
| 1 3 −3 | 2.2176 | 40.65 | 2 | 95.1 | 1.1 | 55.3 | 12.1 |
| −1 2 4 | 2.2127 | 40.75 | 2 | 87.8 | 0.9 | 44.2 | 7.7 |
| 3 4 4 | 2.1593 | 41.80 | 2 | 153.6 | 2.6 | 51.1 | 9.8 |
| 0 5 1 | 2.1253 | 42.50 | 2 | 483.8 | 25.0 | 83.9 | 25.6 |
| 0 1 5 | 2.1204 | 42.60 | 2 | 484.5 | 24.9 | 86.6 | 27.2 |
| 3 1 5 | 2.1059 | 42.91 | 2 | 277.2 | 8.0 | 21.3 | 1.6 |
| 3 5 1 | 2.0971 | 43.10 | 2 | 292.5 | 8.8 | 19.8 | 1.4 |
| 3 −3 1 | 2.0503 | 44.14 | 2 | 446.0 | 19.5 | 81.7 | 22.7 |
| 3 1 −3 | 2.0364 | 44.45 | 2 | 454.2 | 19.9 | 81.1 | 22.2 |
| 4 −1 3 | 2.0359 | 44.46 | 2 | 305.3 | 9.0 | 41.6 | 5.8 |
| 4 3 −1 | 2.0211 | 44.81 | 2 | 326.5 | 10.1 | 50.8 | 8.6 |
| 4 4 0 | 2.0188 | 44.86 | 2 | 69.4 | 0.5 | 49.6 | 8.2 |
| −2 3 3 | 1.9940 | 45.45 | 2 | 323.6 | 9.6 | 11.8 | 0.4 |
| 5 3 3 | 1.9533 | 46.45 | 2 | 298.8 | 7.8 | 44.2 | 6.1 |
| 5 0 2 | 1.9147 | 47.44 | 2 | 57.4 | 0.3 | 48.8 | 7.2 |
| 4 1 5 | 1.9121 | 47.51 | 2 | 388.4 | 12.5 | 86.3 | 22.4 |
| 4 5 1 | 1.9022 | 47.78 | 2 | 388.4 | 12.4 | 91.0 | 24.6 |
| 1 −5 1 | 1.8739 | 48.55 | 2 | 70.7 | 0.4 | 51.0 | 7.5 |
| 3 −3 3 | 1.8430 | 49.41 | 2 | 75.4 | 0.4 | 48.7 | 6.7 |
| 2 0 6 | 1.8055 | 50.51 | 2 | 47.4 | 0.2 | 48.1 | 6.3 |
| 2 5 5 | 1.7809 | 51.26 | 2 | 84.4 | 0.5 | 50.4 | 6.7 |
| 3 −4 0 | 1.7757 | 51.42 | 2 | 328.8 | 7.5 | 71.2 | 13.3 |
| 3 0 −4 | 1.7657 | 51.73 | 2 | 333.4 | 7.6 | 76.8 | 15.4 |
| 3 6 0 | 1.7306 | 52.86 | 2 | 103.9 | 0.7 | 55.6 | 7.8 |
| 1 5 5 | 1.7245 | 53.06 | 2 | 503.9 | 16.4 | 112.5 | 31.6 |
| −4 2 2 | 1.7180 | 53.28 | 2 | 210.9 | 2.8 | 56.2 | 7.8 |
| 0 4 −4 | 1.7167 | 53.32 | 2 | 618.9 | 24.5 | 157.6 | 61.6 |
| 5 1 5 | 1.7025 | 53.80 | 2 | 250.3 | 3.9 | 88.8 | 19.3 |
| 5 5 1 | 1.6931 | 54.13 | 2 | 257.2 | 4.1 | 93.2 | 21.0 |
| −5 1 1 | 1.6549 | 55.48 | 2 | 31.1 | 0.1 | 96.4 | 21.6 |
| 5 2 −2 | 1.6202 | 56.77 | 2 | 209.0 | 2.4 | 55.6 | 6.9 |
| −1 6 2 | 1.6136 | 57.03 | 2 | 120.9 | 0.8 | 97.7 | 21.3 |
| −1 2 6 | 1.6087 | 57.22 | 2 | 122.3 | 0.8 | 94.0 | 19.6 |
| 6 2 0 | 1.5947 | 57.77 | 2 | 110.0 | 0.6 | 54.9 | 6.6 |
| 5 5 5 | 1.5945 | 57.78 | 2 | 405.3 | 8.7 | 88.6 | 17.1 |
| 6 4 4 | 1.5876 | 58.05 | 2 | 69.1 | 0.3 | 70.2 | 10.7 |
| 3 3 7 | 1.5771 | 58.47 | 2 | 43.0 | 0.1 | 115.6 | 28.6 |
| 3 7 3 | 1.5747 | 58.57 | 2 | 33.8 | 0.1 | 110.0 | 25.9 |
| 4 −4 0 | 1.5405 | 60.00 | 2 | 269.5 | 3.6 | 100.3 | 20.7 |
| 4 0 −4 | 1.5322 | 60.36 | 2 | 277.6 | 3.7 | 104.1 | 22.1 |
| 4 3 7 | 1.5293 | 60.49 | 2 | 134.8 | 0.9 | 85.2 | 14.8 |
| 4 7 3 | 1.5254 | 60.66 | 2 | 122.4 | 0.7 | 74.8 | 11.3 |
| 6 0 4 | 1.5230 | 60.77 | 2 | 125.7 | 0.8 | 57.9 | 6.8 |
| 1 −6 2 | 1.5200 | 60.90 | 2 | 78.3 | 0.3 | 93.7 | 17.7 |
| 1 2 −6 | 1.5142 | 61.16 | 2 | 71.7 | 0.2 | 93.1 | 17.4 |
| 3 −2 6 | 1.5140 | 61.17 | 2 | 104.3 | 0.5 | 59.0 | 7.0 |
| 3 6 −2 | 1.5063 | 61.51 | 2 | 118.9 | 0.7 | 60.7 | 7.3 |
| 6 −1 3 | 1.4862 | 62.44 | 2 | 135.7 | 0.8 | 139.2 | 37.6 |
| 2 −1 7 | 1.4825 | 62.61 | 2 | 56.7 | 0.1 | 114.3 | 25.3 |
| 2 7 −1 | 1.4795 | 62.75 | 2 | 38.7 | 0.1 | 102.0 | 20.1 |
| 6 3 −1 | 1.4773 | 62.86 | 2 | 128.3 | 0.7 | 130.3 | 32.6 |
| 0 7 3 | 1.4669 | 63.35 | 2 | 123.0 | 0.7 | 72.3 | 9.9 |
| 0 3 7 | 1.4642 | 63.48 | 2 | 130.2 | 0.7 | 84.3 | 13.5 |
| −5 2 2 | 1.4633 | 63.53 | 2 | 144.2 | 0.9 | 63.7 | 7.7 |
| 7 3 3 | 1.4486 | 64.25 | 2 | 146.8 | 0.9 | 111.2 | 23.1 |
| 3 −1 7 | 1.4448 | 64.44 | 2 | 96.5 | 0.4 | 98.5 | 18.0 |
| 3 7 −1 | 1.4391 | 64.72 | 2 | 88.7 | 0.3 | 80.9 | 12.1 |
| −3 4 4 | 1.4369 | 64.83 | 2 | 357.2 | 5.3 | 115.2 | 24.4 |
| 2 −6 2 | 1.4292 | 65.23 | 2 | 174.7 | 1.2 | 102.5 | 19.1 |
| 4 −3 5 | 1.4228 | 65.56 | 2 | 337.6 | 4.6 | 111.0 | 22.3 |
| 2 2 −6 | 1.4216 | 65.62 | 2 | 176.0 | 1.2 | 98.8 | 17.6 |
| 4 5 −3 | 1.4127 | 66.09 | 2 | 353.5 | 4.9 | 113.9 | 23.2 |
| 7 4 4 | 1.4079 | 66.34 | 2 | 215.6 | 1.8 | 95.7 | 16.3 |
| 5 6 6 | 1.4077 | 66.35 | 2 | 256.1 | 2.6 | 66.7 | 7.9 |
| −6 1 1 | 1.4064 | 66.42 | 2 | 175.4 | 1.2 | 69.1 | 8.5 |
| 7 1 1 | 1.3974 | 66.91 | 2 | 160.6 | 1.0 | 60.4 | 6.4 |
| 1 −7 1 | 1.3869 | 67.48 | 2 | 100.8 | 0.4 | 61.8 | 6.7 |
| 1 1 −7 | 1.3816 | 67.77 | 2 | 104.2 | 0.4 | 77.0 | 10.3 |
| −1 7 3 | 1.3708 | 68.38 | 2 | 143.5 | 0.8 | 62.3 | 6.6 |
| −1 3 7 | 1.3673 | 68.58 | 2 | 141.2 | 0.7 | 71.1 | 8.6 |
| 3 4 8 | 1.3659 | 68.66 | 2 | 31.3 | 0.0 | 74.7 | 9.5 |
| 3 8 4 | 1.3648 | 68.72 | 2 | 30.0 | 0.0 | 63.7 | 6.9 |

### Ordering F3-28

DFT's static cell, in P1, has a = 10.103, b = 11.212 and c = 11.221 Å, with α = 75.0°, β = 70.3° and γ = 70.8°. The thermal strain comes from the learned potential's phonons in twelve strained cells. To first order it is the elastic compliance times Σ E·γ/V, where E is a mode's energy with its zero-point part, γ its Grüneisen tensor and V the volume. At 300 K that gives 0.49%, 0.45% and 0.44% along a, b and c. The cell then has a = 10.152, b = 11.262 and c = 11.271 Å, with α = 74.9°, β = 70.3° and γ = 70.8°, which is 1.4% larger in volume. The fractional coordinates are left as DFT's.

#### Thermal motion

An atom of mass m has U = Σ E·e·e*/(m·ω²), averaged over the mesh's wave vectors and summed over the branches, where E is a mode's energy with its zero-point part and e the atom's part of its eigenvector. These come from the learned potential's harmonic phonons, on a mesh of 8×6×6. A finite mesh misses a little of the longest waves' motion. At 300 K the distinct sites have the following, in Å², with B = 8π²U for the mean.

| Element and Wyckoff letter | x | y | z | Least U | Middle | Greatest | Mean U | B |
| --- | --- | --- | --- | --- | --- | --- | --- | --- |
| Ti a | 0.3771 | 0.1082 | 0.6158 | 0.0070 | 0.0072 | 0.0085 | 0.0076 | 0.60 |
| Ti a | 0.6378 | 0.7606 | 0.5116 | 0.0068 | 0.0074 | 0.0081 | 0.0075 | 0.59 |
| P a | 0.8672 | 0.9933 | 0.4331 | 0.0067 | 0.0077 | 0.0136 | 0.0093 | 0.74 |
| Ti a | 0.1166 | 0.8963 | 0.6729 | 0.0068 | 0.0082 | 0.0116 | 0.0089 | 0.70 |
| S a | 0.2791 | 0.1048 | 0.8487 | 0.0085 | 0.0089 | 0.0154 | 0.0109 | 0.86 |
| S a | 0.7394 | 0.7842 | 0.2740 | 0.0082 | 0.0088 | 0.0157 | 0.0109 | 0.86 |
| S a | 0.3768 | 0.8888 | 0.6271 | 0.0062 | 0.0068 | 0.0080 | 0.0070 | 0.55 |
| S a | 0.6396 | 0.9901 | 0.4853 | 0.0062 | 0.0075 | 0.0087 | 0.0075 | 0.59 |
| S a | 0.4995 | 0.0433 | 0.7874 | 0.0078 | 0.0089 | 0.0140 | 0.0103 | 0.81 |
| S a | 0.5185 | 0.8373 | 0.3331 | 0.0082 | 0.0089 | 0.0129 | 0.0100 | 0.79 |
| S a | 0.0979 | 0.8941 | 0.8886 | 0.0085 | 0.0086 | 0.0106 | 0.0092 | 0.73 |
| Cl a | 0.9158 | 0.7170 | 0.4932 | 0.0096 | 0.0107 | 0.0138 | 0.0114 | 0.90 |
| Cl a | 0.0946 | 0.1352 | 0.6358 | 0.0082 | 0.0103 | 0.0112 | 0.0099 | 0.78 |
| Cl a | 0.8614 | 0.9461 | 0.7047 | 0.0089 | 0.0100 | 0.0142 | 0.0111 | 0.87 |
| Nb a | 0.3766 | 0.8622 | 0.8571 | 0.0058 | 0.0066 | 0.0068 | 0.0064 | 0.51 |
| Nb a | 0.6307 | 0.0301 | 0.2517 | 0.0060 | 0.0063 | 0.0065 | 0.0062 | 0.49 |
| V a | 0.8983 | 0.7145 | 0.7178 | 0.0070 | 0.0079 | 0.0110 | 0.0086 | 0.68 |
| Ti a | 0.1072 | 0.1762 | 0.3945 | 0.0067 | 0.0069 | 0.0118 | 0.0085 | 0.67 |
| S a | 0.2704 | 0.3497 | 0.6013 | 0.0083 | 0.0094 | 0.0139 | 0.0105 | 0.83 |
| S a | 0.7302 | 0.5275 | 0.5222 | 0.0082 | 0.0103 | 0.0144 | 0.0110 | 0.87 |
| S a | 0.3702 | 0.1410 | 0.3838 | 0.0058 | 0.0065 | 0.0079 | 0.0067 | 0.53 |
| S a | 0.6393 | 0.7393 | 0.7362 | 0.0063 | 0.0071 | 0.0080 | 0.0071 | 0.56 |
| S a | 0.4935 | 0.2930 | 0.5397 | 0.0078 | 0.0092 | 0.0128 | 0.0099 | 0.78 |
| S a | 0.5083 | 0.5895 | 0.5848 | 0.0084 | 0.0099 | 0.0124 | 0.0102 | 0.81 |
| S a | 0.1628 | 0.6769 | 0.6754 | 0.0090 | 0.0096 | 0.0103 | 0.0096 | 0.76 |
| S a | 0.9059 | 0.0055 | 0.2312 | 0.0080 | 0.0097 | 0.0110 | 0.0096 | 0.76 |
| Cl a | 0.1675 | 0.9391 | 0.4330 | 0.0089 | 0.0110 | 0.0129 | 0.0109 | 0.86 |
| S a | 0.8478 | 0.1893 | 0.4453 | 0.0079 | 0.0092 | 0.0117 | 0.0096 | 0.76 |
| Ti a | 0.3722 | 0.6237 | 0.1036 | 0.0069 | 0.0073 | 0.0083 | 0.0075 | 0.59 |
| Ta a | 0.6271 | 0.2578 | 0.0208 | 0.0055 | 0.0063 | 0.0065 | 0.0061 | 0.48 |
| P a | 0.8703 | 0.4420 | 0.9377 | 0.0069 | 0.0080 | 0.0137 | 0.0095 | 0.75 |
| Ti a | 0.1068 | 0.4019 | 0.1760 | 0.0067 | 0.0076 | 0.0111 | 0.0085 | 0.67 |
| S a | 0.2689 | 0.6052 | 0.3469 | 0.0082 | 0.0095 | 0.0144 | 0.0107 | 0.84 |
| S a | 0.7269 | 0.2767 | 0.7749 | 0.0082 | 0.0091 | 0.0144 | 0.0106 | 0.83 |
| S a | 0.3681 | 0.3899 | 0.1368 | 0.0059 | 0.0064 | 0.0078 | 0.0067 | 0.53 |
| S a | 0.6321 | 0.4895 | 0.9803 | 0.0066 | 0.0076 | 0.0082 | 0.0075 | 0.59 |
| S a | 0.4912 | 0.5467 | 0.2854 | 0.0079 | 0.0093 | 0.0132 | 0.0101 | 0.80 |
| S a | 0.5052 | 0.3354 | 0.8366 | 0.0080 | 0.0088 | 0.0124 | 0.0097 | 0.77 |
| S a | 0.0947 | 0.3908 | 0.3927 | 0.0084 | 0.0087 | 0.0101 | 0.0091 | 0.71 |
| S a | 0.9006 | 0.2401 | 0.9863 | 0.0073 | 0.0083 | 0.0128 | 0.0094 | 0.75 |
| Cl a | 0.0933 | 0.6427 | 0.1345 | 0.0085 | 0.0094 | 0.0111 | 0.0097 | 0.76 |
| Cl a | 0.8524 | 0.4582 | 0.2138 | 0.0090 | 0.0105 | 0.0143 | 0.0113 | 0.89 |
| Ta a | 0.3711 | 0.3661 | 0.3624 | 0.0064 | 0.0065 | 0.0069 | 0.0066 | 0.52 |
| Ti a | 0.6298 | 0.5122 | 0.7586 | 0.0064 | 0.0075 | 0.0078 | 0.0072 | 0.57 |
| V a | 0.8973 | 0.2303 | 0.2129 | 0.0068 | 0.0074 | 0.0110 | 0.0084 | 0.66 |
| Ti a | 0.1130 | 0.6787 | 0.8938 | 0.0067 | 0.0079 | 0.0114 | 0.0087 | 0.69 |
| S a | 0.2778 | 0.8559 | 0.1004 | 0.0084 | 0.0090 | 0.0153 | 0.0109 | 0.86 |
| S a | 0.7263 | 0.0227 | 0.0153 | 0.0075 | 0.0086 | 0.0171 | 0.0111 | 0.87 |
| S a | 0.3716 | 0.6337 | 0.8848 | 0.0061 | 0.0068 | 0.0079 | 0.0069 | 0.55 |
| S a | 0.6342 | 0.2541 | 0.2404 | 0.0059 | 0.0067 | 0.0076 | 0.0067 | 0.53 |
| S a | 0.4980 | 0.7932 | 0.0380 | 0.0079 | 0.0089 | 0.0138 | 0.0102 | 0.81 |
| S a | 0.5051 | 0.0826 | 0.0797 | 0.0075 | 0.0085 | 0.0148 | 0.0103 | 0.81 |
| S a | 0.1588 | 0.1838 | 0.1729 | 0.0089 | 0.0094 | 0.0103 | 0.0095 | 0.75 |
| S a | 0.9061 | 0.4852 | 0.7375 | 0.0074 | 0.0091 | 0.0129 | 0.0098 | 0.78 |
| Cl a | 0.1609 | 0.4416 | 0.9386 | 0.0086 | 0.0109 | 0.0129 | 0.0108 | 0.85 |
| Cl a | 0.8577 | 0.7116 | 0.9473 | 0.0090 | 0.0104 | 0.0134 | 0.0109 | 0.86 |

| T (K) | Mean U of Ti | Mean U of P | Mean U of S | Mean U of Cl | Mean U of Nb | Mean U of V | Mean U of Ta |
| --- | --- | --- | --- | --- | --- | --- | --- |
| 0 | 0.0020 | 0.0025 | 0.0026 | 0.0029 | 0.0012 | 0.0020 | 0.0009 |
| 100 | 0.0033 | 0.0040 | 0.0040 | 0.0045 | 0.0024 | 0.0034 | 0.0023 |
| 200 | 0.0056 | 0.0066 | 0.0066 | 0.0075 | 0.0043 | 0.0059 | 0.0043 |
| 300 | 0.0080 | 0.0094 | 0.0094 | 0.0107 | 0.0063 | 0.0085 | 0.0064 |
| 400 | 0.0106 | 0.0123 | 0.0122 | 0.0141 | 0.0084 | 0.0112 | 0.0084 |
| 600 | 0.0157 | 0.0182 | 0.0181 | 0.0209 | 0.0125 | 0.0166 | 0.0126 |
| 900 | 0.0234 | 0.0272 | 0.0270 | 0.0312 | 0.0186 | 0.0248 | 0.0189 |

#### The strongest X-ray line, worked through

For −1 1 1, d = 5.1191 Å, so 2θ = 17.31° and sin θ/λ = 0.0977 per Å. Each element's sum is over its atoms in the calculated cell of 56, and holds their phases and thermal factors.

| Element | f (electrons) | Sum, real part | Imaginary part |
| --- | --- | --- | --- |
| Ti | 19.49 | −6.317 | 1.031 |
| P | 13.21 | −1.912 | −0.418 |
| S | 14.25 | −4.197 | 1.685 |
| Cl | 15.30 | 0.329 | −1.720 |
| Nb | 37.76 | −1.127 | 0.022 |
| V | 20.56 | −1.921 | −0.493 |
| Ta | 68.96 | −1.199 | −0.033 |

Adding f times each sum gives |F| = 367.9 electrons. The line's strength is |F|² times the number of equivalent reflections, 2, times the Lorentz and polarisation factor (1 + cos²2θ)/(sin²θ·cos θ) = 85.4. Neutrons have the same form without the factor 1 + cos²2θ.

#### Lines

From 2θ = 3.1° to 70°, 607 distinct reflections reach 1% of the strongest for X-rays or for neutrons. These are the 150 strongest. Reflections that overlap are listed apart.

| h k l | d (Å) | 2θ (°) | Equivalents | X-ray F (electrons) | X-ray strength (strongest = 100) | Neutron F (fm) | Neutron strength (strongest = 100) |
| --- | --- | --- | --- | --- | --- | --- | --- |
| 0 1 0 | 10.4867 | 8.42 | 2 | 80.3 | 20.5 | 6.9 | 3.9 |
| 0 0 1 | 10.4615 | 8.45 | 2 | 56.7 | 10.2 | 13.6 | 15.2 |
| 1 0 0 | 9.2161 | 9.59 | 2 | 138.1 | 46.7 | 20.5 | 26.9 |
| 0 1 1 | 8.1173 | 10.89 | 2 | 189.0 | 67.8 | 15.0 | 11.3 |
| 1 0 1 | 8.1149 | 10.89 | 2 | 83.9 | 13.3 | 18.1 | 16.4 |
| 1 1 0 | 8.0632 | 10.96 | 2 | 85.5 | 13.7 | 24.3 | 29.1 |
| 1 1 1 | 7.9710 | 11.09 | 2 | 210.8 | 81.2 | 9.6 | 4.4 |
| 0 1 −1 | 6.8544 | 12.91 | 2 | 117.2 | 18.5 | 18.3 | 12.0 |
| 1 −1 0 | 6.1601 | 14.37 | 2 | 36.8 | 1.5 | 15.1 | 6.6 |
| 1 0 −1 | 6.1273 | 14.44 | 2 | 32.7 | 1.1 | 15.4 | 6.8 |
| 1 −1 1 | 5.5200 | 16.04 | 2 | 74.7 | 4.8 | 47.8 | 53.1 |
| 1 1 −1 | 5.4802 | 16.16 | 2 | 13.8 | 0.2 | 33.7 | 26.1 |
| 0 2 0 | 5.2434 | 16.90 | 2 | 85.0 | 5.6 | 24.5 | 12.6 |
| 0 0 2 | 5.2307 | 16.94 | 2 | 59.3 | 2.7 | 24.9 | 13.0 |
| 1 0 2 | 5.2078 | 17.01 | 2 | 18.1 | 0.3 | 31.9 | 21.1 |
| 1 2 0 | 5.1865 | 17.08 | 2 | 93.4 | 6.6 | 28.2 | 16.4 |
| −1 1 1 | 5.1191 | 17.31 | 2 | 367.9 | 100.0 | 21.2 | 9.0 |
| 2 1 1 | 5.0095 | 17.69 | 2 | 260.2 | 47.9 | 22.2 | 9.4 |
| 2 1 0 | 4.7028 | 18.85 | 2 | 45.8 | 1.3 | 24.6 | 10.2 |
| 2 0 0 | 4.6081 | 19.25 | 2 | 9.8 | 0.1 | 25.7 | 10.8 |
| 1 2 2 | 4.4696 | 19.85 | 2 | 140.2 | 11.0 | 18.8 | 5.4 |
| 1 −1 2 | 4.1681 | 21.30 | 2 | 34.0 | 0.6 | 22.5 | 6.8 |
| 0 2 2 | 4.0587 | 21.88 | 2 | 178.1 | 14.4 | 46.5 | 27.4 |
| 2 0 2 | 4.0575 | 21.89 | 2 | 113.3 | 5.8 | 36.5 | 16.9 |
| 2 2 0 | 4.0316 | 22.03 | 2 | 72.7 | 2.4 | 45.1 | 25.4 |
| 2 2 2 | 3.9855 | 22.29 | 2 | 48.4 | 1.0 | 25.8 | 8.1 |
| 2 −1 0 | 3.8588 | 23.03 | 2 | 45.9 | 0.9 | 27.1 | 8.5 |
| 2 −1 1 | 3.8377 | 23.16 | 2 | 77.6 | 2.4 | 42.0 | 20.0 |
| 2 1 −1 | 3.8109 | 23.32 | 2 | 61.4 | 1.5 | 36.8 | 15.2 |
| 0 3 1 | 3.4961 | 25.46 | 2 | 49.8 | 0.8 | 36.0 | 12.2 |
| 0 1 3 | 3.4886 | 25.51 | 2 | 82.0 | 2.2 | 43.7 | 18.0 |
| 2 1 3 | 3.4516 | 25.79 | 2 | 22.0 | 0.2 | 29.7 | 8.1 |
| 2 3 1 | 3.4392 | 25.89 | 2 | 69.5 | 1.5 | 36.1 | 11.9 |
| −2 1 1 | 3.4362 | 25.91 | 2 | 197.7 | 12.5 | 41.2 | 15.6 |
| 3 1 1 | 3.3805 | 26.34 | 2 | 288.0 | 25.6 | 48.8 | 21.1 |
| 2 3 2 | 3.3087 | 26.92 | 2 | 37.3 | 0.4 | 29.0 | 7.2 |
| −1 2 2 | 3.2461 | 27.45 | 2 | 103.5 | 3.0 | 98.0 | 78.7 |
| 1 −2 2 | 3.2202 | 27.68 | 2 | 74.4 | 1.5 | 34.3 | 9.5 |
| 1 2 −2 | 3.2044 | 27.82 | 2 | 85.2 | 2.0 | 50.9 | 20.7 |
| 3 2 2 | 3.1718 | 28.11 | 2 | 165.1 | 7.3 | 62.9 | 30.9 |
| 1 −1 3 | 3.1532 | 28.28 | 2 | 61.0 | 1.0 | 56.2 | 24.4 |
| 1 3 −1 | 3.1438 | 28.37 | 2 | 61.6 | 1.0 | 57.3 | 25.3 |
| 3 0 0 | 3.0720 | 29.04 | 2 | 37.2 | 0.3 | 50.6 | 18.9 |
| 2 0 −2 | 3.0636 | 29.12 | 2 | 74.2 | 1.4 | 33.2 | 8.1 |
| 1 −3 0 | 3.0142 | 29.61 | 2 | 21.9 | 0.1 | 30.3 | 6.5 |
| 2 3 3 | 2.9308 | 30.48 | 2 | 37.9 | 0.3 | 115.9 | 90.4 |
| −1 1 3 | 2.9285 | 30.50 | 2 | 77.5 | 1.4 | 41.8 | 11.7 |
| 2 −1 3 | 2.8375 | 31.50 | 2 | 54.8 | 0.6 | 72.3 | 33.0 |
| 2 3 −1 | 2.8198 | 31.71 | 2 | 44.0 | 0.4 | 62.0 | 24.0 |
| 3 1 −1 | 2.7955 | 31.99 | 2 | 87.8 | 1.6 | 48.1 | 14.2 |
| 2 −2 2 | 2.7600 | 32.41 | 2 | 65.0 | 0.8 | 109.9 | 72.3 |
| 2 2 −2 | 2.7401 | 32.65 | 2 | 70.0 | 1.0 | 109.5 | 70.8 |
| 1 0 4 | 2.7210 | 32.89 | 2 | 681.7 | 89.2 | 128.1 | 95.6 |
| 1 4 0 | 2.7184 | 32.92 | 2 | 678.0 | 88.1 | 131.1 | 100.0 |
| 1 4 2 | 2.7117 | 33.01 | 2 | 92.2 | 1.6 | 34.5 | 6.9 |
| 1 2 4 | 2.7112 | 33.01 | 2 | 61.8 | 0.7 | 36.1 | 7.5 |
| 0 3 3 | 2.7058 | 33.08 | 2 | 19.5 | 0.1 | 40.7 | 9.6 |
| 2 4 2 | 2.6927 | 33.25 | 2 | 82.8 | 1.3 | 42.0 | 10.1 |
| −1 3 2 | 2.6750 | 33.47 | 2 | 58.9 | 0.6 | 34.7 | 6.8 |
| 3 3 3 | 2.6570 | 33.71 | 2 | 111.6 | 2.3 | 99.0 | 54.6 |
| 0 0 4 | 2.6154 | 34.26 | 2 | 24.3 | 0.1 | 35.1 | 6.7 |
| 2 0 4 | 2.6039 | 34.41 | 2 | 203.5 | 7.2 | 29.1 | 4.6 |
| 2 4 0 | 2.5933 | 34.56 | 2 | 202.4 | 7.1 | 33.4 | 5.9 |
| −2 2 2 | 2.5595 | 35.03 | 2 | 227.8 | 8.7 | 114.7 | 68.2 |
| −3 1 1 | 2.5419 | 35.28 | 2 | 272.4 | 12.2 | 31.8 | 5.2 |
| 4 1 1 | 2.5102 | 35.74 | 2 | 502.5 | 40.4 | 123.0 | 75.6 |
| 3 2 4 | 2.4808 | 36.18 | 2 | 84.4 | 1.1 | 56.5 | 15.6 |
| 3 −1 3 | 2.4156 | 37.19 | 2 | 143.8 | 3.0 | 55.4 | 14.2 |
| −2 3 1 | 2.4023 | 37.40 | 2 | 62.2 | 0.6 | 50.4 | 11.7 |
| 3 3 −1 | 2.3980 | 37.47 | 2 | 115.5 | 1.9 | 45.5 | 9.5 |
| −1 3 3 | 2.3441 | 38.37 | 2 | 105.7 | 1.5 | 73.2 | 23.6 |
| 4 0 0 | 2.3040 | 39.06 | 2 | 395.2 | 20.6 | 61.4 | 16.0 |
| 3 −2 2 | 2.2962 | 39.20 | 2 | 186.6 | 4.5 | 79.5 | 26.7 |
| 4 3 3 | 2.2916 | 39.28 | 2 | 57.7 | 0.4 | 44.5 | 8.3 |
| 3 2 −2 | 2.2790 | 39.51 | 2 | 181.8 | 4.2 | 69.4 | 20.0 |
| 1 5 1 | 2.2371 | 40.28 | 2 | 121.2 | 1.8 | 53.6 | 11.6 |
| 1 1 5 | 2.2365 | 40.29 | 2 | 122.8 | 1.9 | 51.8 | 10.8 |
| 2 4 4 | 2.2348 | 40.33 | 2 | 324.1 | 12.9 | 35.9 | 5.2 |
| 1 3 −3 | 2.2138 | 40.73 | 2 | 91.8 | 1.0 | 48.5 | 9.3 |
| 3 4 4 | 2.1604 | 41.78 | 2 | 158.5 | 2.8 | 53.8 | 10.9 |
| 0 5 1 | 2.1262 | 42.48 | 2 | 487.5 | 26.0 | 85.0 | 26.4 |
| 0 1 5 | 2.1212 | 42.59 | 2 | 481.9 | 25.2 | 86.8 | 27.5 |
| 3 1 5 | 2.1041 | 42.95 | 2 | 281.7 | 8.5 | 25.7 | 2.4 |
| 3 5 1 | 2.0957 | 43.13 | 2 | 273.0 | 7.9 | 20.8 | 1.5 |
| 3 −3 1 | 2.0485 | 44.18 | 2 | 441.9 | 19.5 | 78.7 | 21.2 |
| 3 1 −3 | 2.0348 | 44.49 | 2 | 441.8 | 19.2 | 81.6 | 22.5 |
| 4 −1 3 | 2.0323 | 44.55 | 2 | 303.7 | 9.1 | 42.0 | 5.9 |
| 4 0 4 | 2.0287 | 44.63 | 2 | 57.6 | 0.3 | 45.3 | 6.9 |
| 4 3 −1 | 2.0179 | 44.88 | 2 | 325.6 | 10.2 | 55.3 | 10.2 |
| 4 4 0 | 2.0158 | 44.93 | 2 | 63.6 | 0.4 | 47.9 | 7.6 |
| −2 3 3 | 1.9962 | 45.40 | 2 | 317.6 | 9.5 | 10.0 | 0.3 |
| 4 4 4 | 1.9927 | 45.48 | 2 | 223.8 | 4.7 | 44.2 | 6.3 |
| 5 3 3 | 1.9508 | 46.51 | 2 | 295.1 | 7.8 | 45.5 | 6.5 |
| 5 0 2 | 1.9117 | 47.52 | 2 | 6.4 | 0.0 | 48.2 | 7.0 |
| 4 1 5 | 1.9098 | 47.58 | 2 | 396.5 | 13.3 | 91.2 | 25.0 |
| 4 5 1 | 1.9002 | 47.83 | 2 | 394.9 | 13.0 | 91.0 | 24.7 |
| 1 −5 1 | 1.8725 | 48.58 | 2 | 12.9 | 0.0 | 52.2 | 7.9 |
| 1 2 6 | 1.8408 | 49.48 | 2 | 224.1 | 3.9 | 48.2 | 6.6 |
| 2 0 6 | 1.8038 | 50.56 | 2 | 40.0 | 0.1 | 51.2 | 7.1 |
| 3 −4 0 | 1.7753 | 51.43 | 2 | 328.5 | 7.6 | 75.5 | 15.1 |
| 3 0 −4 | 1.7654 | 51.74 | 2 | 334.2 | 7.8 | 76.8 | 15.4 |
| 3 0 6 | 1.7359 | 52.69 | 2 | 89.9 | 0.5 | 50.4 | 6.5 |
| 3 6 0 | 1.7288 | 52.92 | 2 | 94.1 | 0.6 | 58.2 | 8.5 |
| 1 5 5 | 1.7274 | 52.97 | 2 | 507.5 | 17.1 | 113.0 | 32.1 |
| −4 2 2 | 1.7181 | 53.27 | 2 | 203.7 | 2.7 | 55.3 | 7.6 |
| 0 4 −4 | 1.7136 | 53.43 | 2 | 617.4 | 24.8 | 160.9 | 64.3 |
| 5 1 5 | 1.7000 | 53.89 | 2 | 239.5 | 3.7 | 88.9 | 19.3 |
| 5 5 1 | 1.6909 | 54.20 | 2 | 239.6 | 3.6 | 93.6 | 21.3 |
| −5 1 1 | 1.6539 | 55.52 | 2 | 27.7 | 0.0 | 98.1 | 22.5 |
| 5 2 −2 | 1.6182 | 56.85 | 2 | 186.9 | 2.0 | 53.9 | 6.5 |
| −1 6 2 | 1.6150 | 56.97 | 2 | 101.6 | 0.6 | 104.6 | 24.5 |
| −1 2 6 | 1.6101 | 57.17 | 2 | 107.3 | 0.6 | 95.8 | 20.5 |
| 5 5 5 | 1.5942 | 57.79 | 2 | 414.7 | 9.4 | 89.9 | 17.7 |
| 6 2 0 | 1.5924 | 57.86 | 2 | 82.4 | 0.4 | 57.4 | 7.2 |
| 6 4 4 | 1.5859 | 58.12 | 2 | 67.3 | 0.2 | 72.4 | 11.4 |
| 3 3 7 | 1.5776 | 58.45 | 2 | 34.8 | 0.1 | 115.3 | 28.6 |
| 3 7 3 | 1.5754 | 58.54 | 2 | 28.9 | 0.0 | 114.5 | 28.2 |
| 4 −4 0 | 1.5400 | 60.02 | 2 | 267.7 | 3.6 | 99.6 | 20.5 |
| 4 0 −4 | 1.5318 | 60.38 | 2 | 264.6 | 3.4 | 103.6 | 22.0 |
| 4 3 7 | 1.5291 | 60.50 | 2 | 134.4 | 0.9 | 85.1 | 14.8 |
| 4 7 3 | 1.5254 | 60.66 | 2 | 122.2 | 0.7 | 71.8 | 10.5 |
| 1 −6 2 | 1.5183 | 60.97 | 2 | 64.8 | 0.2 | 89.2 | 16.1 |
| 1 2 −6 | 1.5125 | 61.23 | 2 | 76.6 | 0.3 | 92.1 | 17.0 |
| 3 −2 6 | 1.5114 | 61.28 | 2 | 105.4 | 0.5 | 59.9 | 7.2 |
| 3 6 −2 | 1.5039 | 61.62 | 2 | 109.0 | 0.6 | 58.6 | 6.8 |
| 6 −1 3 | 1.4838 | 62.55 | 2 | 144.0 | 0.9 | 143.3 | 39.9 |
| 2 −1 7 | 1.4807 | 62.70 | 2 | 30.1 | 0.0 | 108.2 | 22.7 |
| 2 7 −1 | 1.4779 | 62.83 | 2 | 20.7 | 0.0 | 108.8 | 22.9 |
| 6 3 −1 | 1.4751 | 62.96 | 2 | 139.3 | 0.9 | 132.9 | 34.0 |
| 0 7 3 | 1.4686 | 63.27 | 2 | 119.7 | 0.6 | 69.7 | 9.3 |
| 0 3 7 | 1.4658 | 63.41 | 2 | 124.5 | 0.7 | 81.8 | 12.7 |
| −5 2 2 | 1.4631 | 63.54 | 2 | 141.0 | 0.9 | 61.3 | 7.2 |
| 7 3 3 | 1.4463 | 64.36 | 2 | 160.0 | 1.1 | 115.7 | 25.0 |
| 3 −1 7 | 1.4428 | 64.54 | 2 | 89.1 | 0.3 | 98.8 | 18.1 |
| −3 4 4 | 1.4384 | 64.76 | 2 | 349.8 | 5.2 | 112.4 | 23.4 |
| 3 7 −1 | 1.4374 | 64.81 | 2 | 87.9 | 0.3 | 78.2 | 11.3 |
| 2 −6 2 | 1.4277 | 65.30 | 2 | 165.7 | 1.1 | 112.2 | 23.0 |
| 4 −3 5 | 1.4202 | 65.69 | 2 | 336.0 | 4.6 | 110.6 | 22.2 |
| 2 2 −6 | 1.4202 | 65.69 | 2 | 176.0 | 1.3 | 96.5 | 16.9 |
| 4 5 −3 | 1.4104 | 66.21 | 2 | 332.7 | 4.5 | 116.5 | 24.3 |
| 5 6 6 | 1.4081 | 66.33 | 2 | 244.1 | 2.4 | 67.8 | 8.2 |
| 7 4 4 | 1.4061 | 66.44 | 2 | 210.1 | 1.8 | 92.9 | 15.4 |
| −6 1 1 | 1.4054 | 66.47 | 2 | 173.7 | 1.2 | 70.0 | 8.7 |
| 7 1 1 | 1.3954 | 67.01 | 2 | 162.7 | 1.0 | 64.0 | 7.2 |
| 1 −7 1 | 1.3860 | 67.53 | 2 | 96.7 | 0.4 | 60.4 | 6.4 |
| 1 1 −7 | 1.3807 | 67.82 | 2 | 85.5 | 0.3 | 74.1 | 9.5 |
| −1 7 3 | 1.3723 | 68.30 | 2 | 138.7 | 0.7 | 65.0 | 7.3 |
| −1 3 7 | 1.3688 | 68.49 | 2 | 139.0 | 0.7 | 69.1 | 8.2 |
| 3 4 8 | 1.3668 | 68.61 | 2 | 14.7 | 0.0 | 71.0 | 8.6 |
| 3 8 4 | 1.3658 | 68.66 | 2 | 10.9 | 0.0 | 62.1 | 6.6 |

### Limits

Texture, absorption, anomalous scattering and diffuse scattering are left out. Each ordering is periodic, so lines that come only from its order would be weaker, broader or absent in a disordered sample. The neutron pattern is the nuclei's alone, with no magnetic lines. No separate long-range electric term is added to the phonons, so the splitting of longitudinal from transverse optical modes is missing at Γ and rough near it.

## Local structure and the atoms' vibrations of polymorph F3

The phonons here are calculated in the learned interatomic potential that was used for the structure search.

Total scattering and X-ray absorption fine structure see distances between atoms, blurred by vibration. Neighbours tend to move together, so the blur is less than their separate motions would give. For two atoms joined by the unit vector d, the mean square relative displacement is σ² = d·U₁·d + d·U₂·d − 2⟨(d·u₁)(d·u₂)⟩, where U is an atom's own mean square displacement and the last term is summed over all the phonons with their phases.

Polymorph F3 is an ensemble of orderings. This covers ordering F3-1 (P1, 56 atoms) and ordering F3-28 (P1, 56 atoms), which stand for 89% and 11% of its weight at 300 K, each for itself and for any uncalculated orderings that are assigned to it.

### Ordering F3-1

The phonons are the learned potential's, from a supercell of 2184 atoms and a mesh of 8×6×6 wave vectors. Distances are those of its static structure, with no thermal expansion.

#### Near contacts

Each row is a set of contacts that symmetry makes equal, in the first shell of its two elements. Two elements are listed if their shortest distance is within 1.25 times the larger of their nearest-neighbour distances. A shell ends at the widest gap in their distances that begins within 1.35 times the shortest. σ² is in Å². The last column is the share of the two atoms' separate motion at 300 K that their moving together removes.

| Pair | Length (Å) | In the primitive cell | σ² at 20 K | σ² at 100 K | σ² at 200 K | σ² at 300 K | σ² at 450 K | σ² at 600 K | Correlation |
| --- | --- | --- | --- | --- | --- | --- | --- | --- | --- |
| P–S | 2.113 | 1 | 0.0023 | 0.0023 | 0.0025 | 0.0029 | 0.0037 | 0.0046 | 85% |
| P–S | 2.116 | 1 | 0.0023 | 0.0024 | 0.0026 | 0.0030 | 0.0038 | 0.0048 | 84% |
| P–S | 2.134 | 1 | 0.0024 | 0.0025 | 0.0027 | 0.0032 | 0.0042 | 0.0052 | 86% |
| P–S | 2.148 | 1 | 0.0025 | 0.0026 | 0.0029 | 0.0034 | 0.0045 | 0.0056 | 84% |
| P–S | 2.178 | 1 | 0.0026 | 0.0027 | 0.0030 | 0.0036 | 0.0047 | 0.0060 | 75% |
| P–S | 2.183 | 1 | 0.0026 | 0.0026 | 0.0029 | 0.0035 | 0.0045 | 0.0057 | 79% |
| S–S | 2.028 | 1 | 0.0019 | 0.0019 | 0.0020 | 0.0022 | 0.0027 | 0.0033 | 91% |
| S–S | 2.030 | 1 | 0.0019 | 0.0019 | 0.0019 | 0.0022 | 0.0026 | 0.0032 | 90% |
| S–S | 2.032 | 1 | 0.0019 | 0.0019 | 0.0020 | 0.0022 | 0.0027 | 0.0032 | 90% |
| S–S | 2.043 | 1 | 0.0019 | 0.0019 | 0.0020 | 0.0022 | 0.0027 | 0.0033 | 90% |
| S–S | 2.046 | 1 | 0.0019 | 0.0019 | 0.0020 | 0.0022 | 0.0028 | 0.0034 | 90% |
| S–S | 2.046 | 1 | 0.0019 | 0.0019 | 0.0020 | 0.0022 | 0.0028 | 0.0034 | 90% |
| S–S | 2.047 | 1 | 0.0019 | 0.0019 | 0.0020 | 0.0023 | 0.0028 | 0.0034 | 90% |
| S–S | 2.050 | 1 | 0.0020 | 0.0020 | 0.0021 | 0.0023 | 0.0029 | 0.0035 | 90% |
| Ti–S | 2.313 | 1 | 0.0024 | 0.0024 | 0.0028 | 0.0034 | 0.0046 | 0.0059 | 82% |
| Ti–S | 2.329 | 1 | 0.0025 | 0.0026 | 0.0030 | 0.0038 | 0.0052 | 0.0066 | 80% |
| Ti–S | 2.336 | 1 | 0.0025 | 0.0026 | 0.0031 | 0.0039 | 0.0053 | 0.0068 | 80% |
| Ti–S | 2.338 | 1 | 0.0027 | 0.0028 | 0.0035 | 0.0044 | 0.0061 | 0.0078 | 77% |
| Ti–S | 2.366 | 1 | 0.0026 | 0.0026 | 0.0032 | 0.0040 | 0.0054 | 0.0070 | 78% |
| Ti–S | 2.373 | 1 | 0.0030 | 0.0031 | 0.0040 | 0.0052 | 0.0073 | 0.0095 | 70% |
| Ti–S | 2.374 | 1 | 0.0026 | 0.0026 | 0.0031 | 0.0039 | 0.0053 | 0.0068 | 79% |
| Ti–S | 2.380 | 1 | 0.0026 | 0.0027 | 0.0033 | 0.0042 | 0.0057 | 0.0073 | 78% |
| Ti–S | 2.436 | 1 | 0.0025 | 0.0026 | 0.0030 | 0.0038 | 0.0052 | 0.0066 | 74% |
| Ti–S | 2.441 | 1 | 0.0028 | 0.0030 | 0.0037 | 0.0048 | 0.0066 | 0.0085 | 73% |
| Ti–S | 2.458 | 1 | 0.0028 | 0.0030 | 0.0037 | 0.0048 | 0.0067 | 0.0087 | 64% |
| Ti–S | 2.461 | 1 | 0.0029 | 0.0030 | 0.0038 | 0.0049 | 0.0069 | 0.0089 | 69% |
| Ti–S | 2.468 | 1 | 0.0029 | 0.0031 | 0.0039 | 0.0051 | 0.0070 | 0.0091 | 69% |
| Ti–S | 2.469 | 1 | 0.0029 | 0.0030 | 0.0038 | 0.0050 | 0.0070 | 0.0090 | 68% |
| Ti–S | 2.470 | 1 | 0.0029 | 0.0031 | 0.0039 | 0.0051 | 0.0071 | 0.0093 | 67% |
| Ti–S | 2.471 | 1 | 0.0027 | 0.0028 | 0.0034 | 0.0043 | 0.0059 | 0.0076 | 72% |
| Ti–S | 2.472 | 1 | 0.0028 | 0.0030 | 0.0037 | 0.0048 | 0.0067 | 0.0086 | 70% |
| Ti–S | 2.474 | 1 | 0.0028 | 0.0030 | 0.0038 | 0.0049 | 0.0069 | 0.0089 | 63% |
| Ti–S | 2.474 | 1 | 0.0028 | 0.0030 | 0.0037 | 0.0048 | 0.0066 | 0.0086 | 66% |
| Ti–S | 2.480 | 1 | 0.0029 | 0.0031 | 0.0039 | 0.0051 | 0.0071 | 0.0092 | 66% |
| Ti–S | 2.480 | 1 | 0.0029 | 0.0030 | 0.0038 | 0.0049 | 0.0068 | 0.0089 | 68% |
| Ti–S | 2.482 | 1 | 0.0029 | 0.0030 | 0.0038 | 0.0050 | 0.0069 | 0.0089 | 69% |
| Ti–S | 2.487 | 1 | 0.0029 | 0.0030 | 0.0038 | 0.0050 | 0.0069 | 0.0090 | 70% |
| Ti–S | 2.491 | 1 | 0.0029 | 0.0031 | 0.0039 | 0.0051 | 0.0071 | 0.0093 | 69% |
| Ti–S | 2.492 | 1 | 0.0029 | 0.0031 | 0.0039 | 0.0050 | 0.0070 | 0.0090 | 67% |
| Ti–S | 2.493 | 1 | 0.0029 | 0.0031 | 0.0040 | 0.0053 | 0.0074 | 0.0096 | 62% |
| Ti–S | 2.497 | 1 | 0.0029 | 0.0031 | 0.0040 | 0.0052 | 0.0072 | 0.0094 | 66% |
| Ti–S | 2.497 | 1 | 0.0029 | 0.0030 | 0.0038 | 0.0050 | 0.0069 | 0.0090 | 66% |
| Ti–S | 2.500 | 1 | 0.0029 | 0.0031 | 0.0039 | 0.0051 | 0.0071 | 0.0092 | 67% |
| Ti–S | 2.502 | 1 | 0.0030 | 0.0032 | 0.0040 | 0.0053 | 0.0074 | 0.0096 | 67% |
| Ti–S | 2.503 | 1 | 0.0029 | 0.0030 | 0.0038 | 0.0050 | 0.0069 | 0.0090 | 65% |
| Ti–S | 2.504 | 1 | 0.0030 | 0.0032 | 0.0041 | 0.0054 | 0.0076 | 0.0099 | 67% |
| Ti–S | 2.505 | 1 | 0.0030 | 0.0032 | 0.0041 | 0.0054 | 0.0075 | 0.0098 | 69% |
| Ti–S | 2.510 | 1 | 0.0030 | 0.0031 | 0.0040 | 0.0053 | 0.0073 | 0.0095 | 63% |
| Ti–S | 2.511 | 1 | 0.0030 | 0.0032 | 0.0042 | 0.0055 | 0.0077 | 0.0099 | 68% |
| Ti–S | 2.521 | 1 | 0.0032 | 0.0034 | 0.0044 | 0.0059 | 0.0083 | 0.0108 | 65% |
| Ti–S | 2.563 | 1 | 0.0034 | 0.0037 | 0.0050 | 0.0067 | 0.0095 | 0.0124 | 65% |
| Ti–S | 2.577 | 1 | 0.0033 | 0.0037 | 0.0051 | 0.0069 | 0.0098 | 0.0127 | 52% |
| Ti–S | 2.578 | 1 | 0.0029 | 0.0031 | 0.0040 | 0.0052 | 0.0072 | 0.0094 | 64% |
| Ti–S | 2.593 | 1 | 0.0030 | 0.0032 | 0.0042 | 0.0055 | 0.0077 | 0.0100 | 63% |
| Ti–S | 2.621 | 1 | 0.0035 | 0.0038 | 0.0051 | 0.0069 | 0.0098 | 0.0128 | 59% |
| Ti–S | 2.627 | 1 | 0.0032 | 0.0037 | 0.0051 | 0.0068 | 0.0097 | 0.0126 | 58% |
| Ti–S | 2.649 | 1 | 0.0033 | 0.0039 | 0.0055 | 0.0075 | 0.0107 | 0.0140 | 53% |
| Ti–S | 2.652 | 1 | 0.0037 | 0.0040 | 0.0056 | 0.0076 | 0.0108 | 0.0141 | 54% |
| V–S | 2.412 | 1 | 0.0030 | 0.0031 | 0.0039 | 0.0051 | 0.0070 | 0.0091 | 74% |
| V–S | 2.421 | 1 | 0.0028 | 0.0030 | 0.0037 | 0.0048 | 0.0066 | 0.0086 | 74% |
| V–S | 2.452 | 1 | 0.0028 | 0.0029 | 0.0037 | 0.0047 | 0.0066 | 0.0085 | 64% |
| V–S | 2.456 | 1 | 0.0031 | 0.0033 | 0.0042 | 0.0055 | 0.0078 | 0.0101 | 66% |
| V–S | 2.469 | 1 | 0.0027 | 0.0029 | 0.0037 | 0.0048 | 0.0066 | 0.0086 | 63% |
| V–S | 2.507 | 1 | 0.0031 | 0.0033 | 0.0042 | 0.0056 | 0.0078 | 0.0102 | 71% |
| V–S | 2.515 | 1 | 0.0033 | 0.0036 | 0.0048 | 0.0064 | 0.0091 | 0.0118 | 60% |
| Nb–S | 2.478 | 1 | 0.0020 | 0.0021 | 0.0025 | 0.0031 | 0.0042 | 0.0054 | 76% |
| Nb–S | 2.492 | 1 | 0.0021 | 0.0022 | 0.0026 | 0.0033 | 0.0046 | 0.0059 | 76% |
| Nb–S | 2.492 | 1 | 0.0021 | 0.0022 | 0.0026 | 0.0033 | 0.0045 | 0.0058 | 76% |
| Nb–S | 2.493 | 1 | 0.0021 | 0.0022 | 0.0026 | 0.0032 | 0.0044 | 0.0057 | 75% |
| Nb–S | 2.496 | 1 | 0.0022 | 0.0022 | 0.0027 | 0.0034 | 0.0047 | 0.0060 | 77% |
| Nb–S | 2.500 | 1 | 0.0021 | 0.0022 | 0.0027 | 0.0034 | 0.0046 | 0.0060 | 76% |
| Nb–S | 2.541 | 1 | 0.0023 | 0.0023 | 0.0029 | 0.0037 | 0.0051 | 0.0066 | 72% |
| Nb–S | 2.573 | 1 | 0.0025 | 0.0026 | 0.0034 | 0.0044 | 0.0062 | 0.0081 | 69% |
| Nb–S | 2.574 | 1 | 0.0025 | 0.0026 | 0.0034 | 0.0045 | 0.0063 | 0.0081 | 68% |
| Nb–S | 2.575 | 1 | 0.0025 | 0.0027 | 0.0035 | 0.0046 | 0.0065 | 0.0084 | 68% |
| Nb–S | 2.576 | 1 | 0.0025 | 0.0026 | 0.0034 | 0.0044 | 0.0062 | 0.0081 | 68% |
| Nb–S | 2.602 | 1 | 0.0023 | 0.0025 | 0.0031 | 0.0041 | 0.0057 | 0.0074 | 69% |
| Nb–S | 2.607 | 1 | 0.0023 | 0.0025 | 0.0032 | 0.0042 | 0.0058 | 0.0076 | 69% |
| Nb–S | 2.613 | 1 | 0.0024 | 0.0026 | 0.0033 | 0.0043 | 0.0060 | 0.0077 | 67% |
| Nb–S | 2.613 | 1 | 0.0026 | 0.0027 | 0.0035 | 0.0047 | 0.0065 | 0.0085 | 68% |
| Ta–S | 2.470 | 1 | 0.0020 | 0.0021 | 0.0026 | 0.0034 | 0.0047 | 0.0060 | 74% |
| Ta–S | 2.481 | 1 | 0.0020 | 0.0021 | 0.0027 | 0.0034 | 0.0048 | 0.0062 | 74% |
| Ta–S | 2.487 | 1 | 0.0020 | 0.0021 | 0.0026 | 0.0034 | 0.0047 | 0.0061 | 74% |
| Ta–S | 2.496 | 1 | 0.0020 | 0.0021 | 0.0027 | 0.0034 | 0.0048 | 0.0062 | 74% |
| Ta–S | 2.509 | 1 | 0.0022 | 0.0023 | 0.0029 | 0.0039 | 0.0054 | 0.0070 | 73% |
| Ta–S | 2.509 | 1 | 0.0022 | 0.0023 | 0.0029 | 0.0039 | 0.0054 | 0.0070 | 73% |
| Ta–S | 2.514 | 1 | 0.0022 | 0.0023 | 0.0030 | 0.0040 | 0.0056 | 0.0073 | 74% |
| Ta–S | 2.515 | 1 | 0.0022 | 0.0023 | 0.0030 | 0.0040 | 0.0056 | 0.0073 | 73% |
| Ta–S | 2.518 | 1 | 0.0022 | 0.0024 | 0.0031 | 0.0040 | 0.0056 | 0.0073 | 73% |
| Ta–S | 2.521 | 1 | 0.0022 | 0.0023 | 0.0030 | 0.0040 | 0.0056 | 0.0073 | 72% |
| Ta–S | 2.523 | 1 | 0.0022 | 0.0024 | 0.0031 | 0.0040 | 0.0057 | 0.0074 | 72% |
| Ta–S | 2.527 | 1 | 0.0022 | 0.0024 | 0.0031 | 0.0041 | 0.0058 | 0.0075 | 72% |
| Ta–S | 2.586 | 1 | 0.0020 | 0.0022 | 0.0029 | 0.0038 | 0.0054 | 0.0070 | 71% |
| Ta–S | 2.596 | 1 | 0.0024 | 0.0026 | 0.0034 | 0.0046 | 0.0065 | 0.0084 | 69% |
| Ta–S | 2.596 | 1 | 0.0021 | 0.0023 | 0.0030 | 0.0040 | 0.0056 | 0.0073 | 70% |
| Ta–S | 2.622 | 1 | 0.0025 | 0.0028 | 0.0038 | 0.0051 | 0.0073 | 0.0095 | 66% |
| Ti–Cl | 2.357 | 1 | 0.0026 | 0.0027 | 0.0033 | 0.0042 | 0.0058 | 0.0075 | 75% |
| Ti–Cl | 2.368 | 1 | 0.0027 | 0.0028 | 0.0034 | 0.0044 | 0.0061 | 0.0079 | 75% |
| Ti–Cl | 2.395 | 1 | 0.0028 | 0.0029 | 0.0037 | 0.0048 | 0.0066 | 0.0086 | 72% |
| Ti–Cl | 2.413 | 1 | 0.0029 | 0.0030 | 0.0038 | 0.0050 | 0.0069 | 0.0090 | 75% |
| Ti–Cl | 2.461 | 1 | 0.0031 | 0.0034 | 0.0044 | 0.0059 | 0.0083 | 0.0108 | 69% |
| Ti–Cl | 2.469 | 1 | 0.0032 | 0.0034 | 0.0046 | 0.0061 | 0.0086 | 0.0112 | 67% |
| Ti–Cl | 2.508 | 1 | 0.0035 | 0.0038 | 0.0053 | 0.0072 | 0.0102 | 0.0134 | 62% |
| Ti–Cl | 2.545 | 1 | 0.0033 | 0.0036 | 0.0050 | 0.0067 | 0.0095 | 0.0124 | 62% |
| Ti–Cl | 2.561 | 1 | 0.0034 | 0.0038 | 0.0053 | 0.0072 | 0.0102 | 0.0134 | 60% |
| Ti–Cl | 2.591 | 1 | 0.0037 | 0.0042 | 0.0060 | 0.0082 | 0.0117 | 0.0154 | 55% |
| Ti–Cl | 2.630 | 1 | 0.0038 | 0.0043 | 0.0063 | 0.0086 | 0.0124 | 0.0163 | 50% |
| Ti–Cl | 2.663 | 1 | 0.0041 | 0.0048 | 0.0070 | 0.0098 | 0.0141 | 0.0186 | 46% |
| V–Cl | 2.451 | 1 | 0.0030 | 0.0033 | 0.0043 | 0.0057 | 0.0081 | 0.0105 | 72% |
| V–Cl | 2.454 | 1 | 0.0030 | 0.0032 | 0.0041 | 0.0055 | 0.0077 | 0.0100 | 71% |
| V–Cl | 2.455 | 1 | 0.0031 | 0.0033 | 0.0043 | 0.0057 | 0.0080 | 0.0105 | 72% |
| V–Cl | 2.474 | 1 | 0.0031 | 0.0033 | 0.0044 | 0.0059 | 0.0083 | 0.0108 | 71% |
| V–Cl | 2.502 | 1 | 0.0032 | 0.0035 | 0.0048 | 0.0064 | 0.0091 | 0.0119 | 66% |
| Nb–Cl | 2.569 | 1 | 0.0026 | 0.0027 | 0.0037 | 0.0049 | 0.0069 | 0.0090 | 68% |
| Nb–Nb | 3.077 | 1 | 0.0018 | 0.0021 | 0.0032 | 0.0045 | 0.0064 | 0.0085 | 57% |

Where a shell is narrow, a measurement sees its thermal σ² and the static variance of its lengths added together. By kind, and split at any gap of over 0.2 Å, these are:

| Pair | Contacts in the primitive cell | Mean length (Å) | Static variance (Å²) | Thermal σ² at 20 K (Å²) | At 300 K | Range of lengths (Å) | Range of σ² at 300 K |
| --- | --- | --- | --- | --- | --- | --- | --- |
| P–S | 6 | 2.145 | 0.0008 | 0.0025 | 0.0033 | 2.113 to 2.183 | 0.0029 to 0.0036 |
| S–S | 8 | 2.040 | 0.0001 | 0.0019 | 0.0022 | 2.028 to 2.050 | 0.0022 to 0.0023 |
| Ti–S | 44 | 2.482 | 0.0065 | 0.0029 | 0.0052 | 2.313 to 2.652 | 0.0034 to 0.0076 |
| V–S | 7 | 2.462 | 0.0013 | 0.0030 | 0.0053 | 2.412 to 2.515 | 0.0047 to 0.0064 |
| Nb–S | 15 | 2.548 | 0.0025 | 0.0023 | 0.0039 | 2.478 to 2.613 | 0.0031 to 0.0047 |
| Ta–S | 16 | 2.529 | 0.0019 | 0.0022 | 0.0039 | 2.470 to 2.622 | 0.0034 to 0.0051 |
| Ti–Cl | 12 | 2.497 | 0.0097 | 0.0033 | 0.0065 | 2.357 to 2.663 | 0.0042 to 0.0098 |
| V–Cl | 5 | 2.467 | 0.0004 | 0.0031 | 0.0058 | 2.451 to 2.502 | 0.0055 to 0.0064 |
| Nb–Cl | 1 | 2.569 | 0.0000 | 0.0026 | 0.0049 | 2.569 to 2.569 | 0.0049 to 0.0049 |
| Nb–Nb | 1 | 3.077 | 0.0000 | 0.0018 | 0.0045 | 3.077 to 3.077 | 0.0045 to 0.0045 |

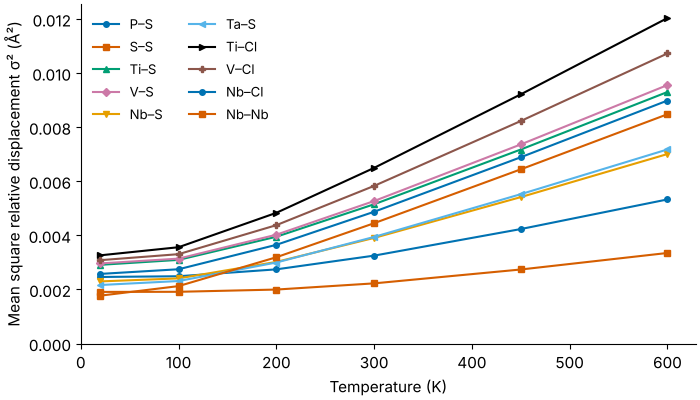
The mean σ² of each kind of near contact in ordering F3-1. A stiff bond has a small value that rises slowly.

#### Pair distribution

Every pair within 13.5 Å adds a Gaussian of variance σ² at its distance. With ρᵢⱼ(r) the pairs of two elements per Å and per atom, each counted from both of its atoms, ρ the atoms per Å³ and w an element's weight, G(r) = Σ wᵢ·wⱼ·ρᵢⱼ(r)/(⟨w⟩²·r) − 4πr·ρ. Here ρ = 1/19.595. For X-rays w is taken as the atomic number, and for neutrons it is the natural element's scattering length in pymatgen's table. That length is negative for Ti and V, whose pairs with the other elements give negative peaks. At 300 K, in 1/Å²:

| r (Å) | X-rays | neutrons |
| --- | --- | --- |
| 1.20 | −0.77 | −0.77 |
| 1.30 | −0.83 | −0.83 |
| 1.40 | −0.90 | −0.90 |
| 1.50 | −0.96 | −0.96 |
| 1.60 | −1.03 | −1.03 |
| 1.70 | −1.09 | −1.09 |
| 1.80 | −1.15 | −1.15 |
| 1.90 | −1.21 | −1.20 |
| 2.00 | −0.73 | −0.55 |
| 2.10 | −0.71 | −0.18 |
| 2.20 | −1.10 | −0.92 |
| 2.30 | −0.57 | −2.73 |
| 2.40 | 2.22 | −4.03 |
| 2.50 | 6.62 | −1.16 |
| 2.60 | 3.13 | −0.54 |
| 2.70 | −0.67 | −1.80 |
| 2.80 | −1.64 | −1.54 |
| 2.90 | −1.59 | −0.70 |
| 3.00 | −1.05 | 0.16 |
| 3.10 | −0.47 | 1.00 |
| 3.20 | 0.05 | 2.64 |
| 3.30 | 1.00 | 4.54 |
| 3.40 | 1.61 | 5.05 |
| 3.50 | 0.86 | 4.12 |
| 3.60 | −0.26 | 2.29 |
| 3.70 | −0.65 | 0.63 |
| 3.80 | −0.60 | −0.06 |
| 3.90 | −0.55 | −0.23 |
| 4.00 | −0.03 | −0.50 |
| 4.10 | −0.13 | −1.37 |
| 4.20 | −0.57 | −2.37 |
| 4.30 | −0.25 | −2.50 |
| 4.40 | −0.39 | −2.25 |
| 4.50 | −0.42 | −1.33 |
| 4.60 | −0.34 | −0.49 |
| 4.70 | −0.34 | −0.03 |
| 4.80 | −0.02 | 1.16 |
| 4.90 | −0.19 | 1.68 |
| 5.00 | −0.98 | 0.29 |
| 5.10 | −1.33 | −1.37 |
| 5.20 | −1.00 | −2.20 |
| 5.30 | −0.38 | −2.51 |
| 5.40 | 0.41 | −2.34 |
| 5.50 | 0.85 | −1.46 |
| 5.60 | 0.95 | −0.42 |
| 5.70 | 0.78 | 0.47 |
| 5.80 | 0.49 | 1.68 |
| 5.90 | 0.35 | 2.58 |
| 6.00 | 0.19 | 2.47 |
| 6.10 | −0.04 | 1.71 |
| 6.20 | 0.05 | 0.96 |
| 6.30 | 0.44 | 0.43 |
| 6.40 | 0.62 | 0.43 |
| 6.50 | 0.28 | 0.54 |
| 6.60 | 0.06 | 0.47 |
| 6.70 | 0.18 | 0.50 |
| 6.80 | 0.15 | 0.42 |
| 6.90 | −0.33 | −0.08 |
| 7.00 | −0.39 | −0.59 |
| 7.10 | 0.32 | −0.72 |
| 7.20 | 0.71 | −0.97 |
| 7.30 | 0.12 | −1.52 |
| 7.40 | −0.80 | −1.49 |
| 7.50 | −0.99 | −0.22 |
| 7.60 | −0.63 | 1.12 |
| 7.70 | −0.64 | 1.24 |
| 7.80 | −1.22 | 0.19 |
| 7.90 | −1.67 | −0.89 |
| 8.00 | −1.67 | −1.35 |

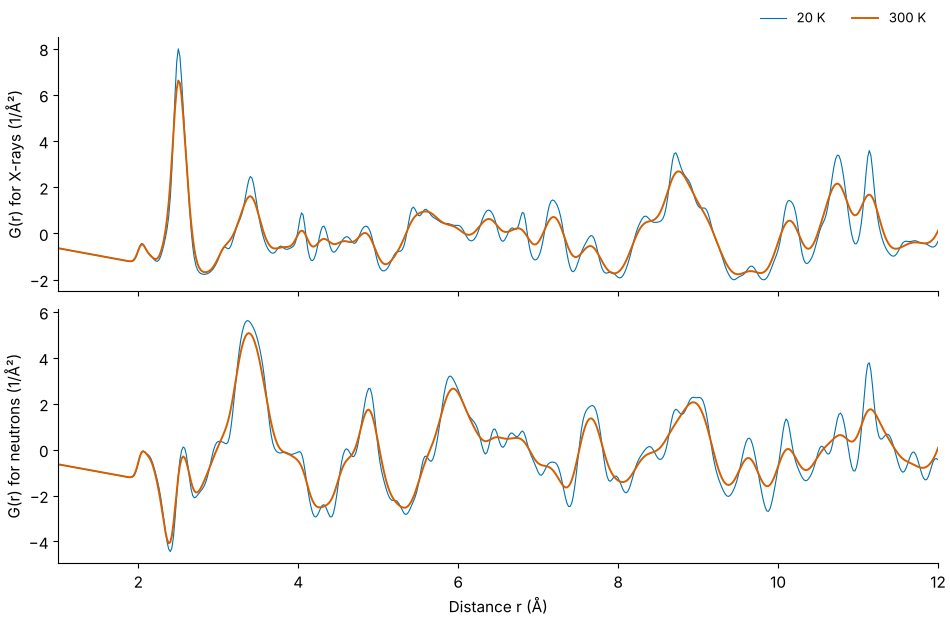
The reduced pair distribution function of ordering F3-1 at 20 and 300 K, weighted for X-rays and for neutrons. The peaks' widths come from harmonic vibration alone, with no instrument's blur.

#### Kinetic energies and isotopes

An atom's kinetic energy K is half of its share of every mode's energy, and its mean force constant is its mass times its mean square angular frequency. K exceeds the classical 3kT/2 by an amount that, when hot, goes as the force constant over the mass, so among one element's sites the stiffest draws the heavy isotopes most. Modes too soft to count elsewhere are given their classical energy here. For a nominal isotope one unit heavier than the element's mean mass m, whether or not it has one, ln β = (K/kT − 3/2)/(m + 1), to first order in the mass. For the first site below at 300 K that is (46.619/25.852 − 1.5)/(30.97 + 1) = 9.49×10⁻³. Between two phases at equilibrium the difference of their 1000 ln β is the vibrational part of the fractionation, per thousand. In the heaviest elements the nucleus's size matters more.

| Element | Atoms | Nearest neighbour (Å) | K at 20 K (meV) | K at 300 K | K at 600 K | Force constant (N/m) | 1000 ln β at 300 K | At 600 K |
| --- | --- | --- | --- | --- | --- | --- | --- | --- |
| P | 1 | 2.134 | 28.422 | 46.619 | 81.655 | 205 | 9.49 | 2.48 |
| P | 1 | 2.113 | 29.918 | 47.493 | 82.135 | 229 | 10.54 | 2.77 |
| S | 1 | 2.046 | 24.837 | 45.239 | 80.956 | 176 | 7.56 | 1.99 |
| S | 1 | 2.030 | 24.738 | 45.270 | 80.982 | 178 | 7.60 | 2.00 |
| S | 1 | 2.493 | 28.311 | 45.792 | 81.173 | 186 | 8.21 | 2.12 |
| S | 1 | 2.178 | 27.150 | 45.469 | 81.014 | 178 | 7.83 | 2.02 |
| S | 1 | 2.046 | 25.079 | 45.315 | 80.996 | 178 | 7.65 | 2.01 |
| S | 1 | 2.030 | 25.097 | 45.349 | 81.021 | 180 | 7.69 | 2.03 |
| S | 1 | 2.366 | 24.923 | 44.473 | 80.485 | 150 | 6.66 | 1.71 |
| S | 1 | 2.047 | 25.118 | 45.327 | 81.000 | 178 | 7.66 | 2.01 |
| S | 1 | 2.028 | 26.779 | 46.113 | 81.419 | 200 | 8.58 | 2.26 |
| S | 1 | 2.452 | 28.067 | 45.708 | 81.129 | 184 | 8.11 | 2.09 |
| S | 1 | 2.469 | 29.576 | 46.449 | 81.524 | 204 | 8.98 | 2.32 |
| S | 1 | 2.047 | 25.500 | 45.426 | 81.049 | 181 | 7.78 | 2.04 |
| S | 1 | 2.028 | 27.186 | 46.255 | 81.492 | 204 | 8.75 | 2.30 |
| S | 1 | 2.329 | 24.107 | 44.315 | 80.412 | 147 | 6.48 | 1.67 |
| S | 1 | 2.134 | 23.971 | 44.394 | 80.464 | 150 | 6.57 | 1.70 |
| S | 1 | 2.148 | 24.716 | 44.685 | 80.613 | 157 | 6.91 | 1.79 |
| S | 1 | 2.043 | 25.024 | 45.344 | 81.014 | 179 | 7.68 | 2.02 |
| S | 1 | 2.032 | 24.898 | 45.326 | 81.010 | 179 | 7.66 | 2.02 |
| S | 1 | 2.458 | 27.919 | 45.636 | 81.091 | 182 | 8.02 | 2.07 |
| S | 1 | 2.183 | 27.932 | 45.891 | 81.240 | 190 | 8.32 | 2.16 |
| S | 1 | 2.043 | 25.426 | 45.473 | 81.081 | 183 | 7.83 | 2.06 |
| S | 1 | 2.032 | 25.061 | 45.327 | 81.007 | 179 | 7.66 | 2.02 |
| S | 1 | 2.313 | 24.597 | 44.368 | 80.432 | 148 | 6.54 | 1.68 |
| S | 1 | 2.116 | 23.657 | 44.239 | 80.385 | 146 | 6.39 | 1.66 |
| S | 1 | 2.046 | 24.887 | 45.263 | 80.969 | 177 | 7.59 | 2.00 |
| S | 1 | 2.050 | 24.206 | 44.980 | 80.818 | 169 | 7.26 | 1.91 |
| S | 1 | 2.474 | 28.601 | 45.950 | 81.258 | 190 | 8.39 | 2.17 |
| S | 1 | 2.474 | 26.821 | 45.113 | 80.815 | 167 | 7.41 | 1.91 |
| S | 1 | 2.046 | 25.197 | 45.368 | 81.023 | 180 | 7.71 | 2.03 |
| S | 1 | 2.050 | 24.191 | 44.957 | 80.805 | 168 | 7.23 | 1.90 |
| S | 1 | 2.338 | 23.541 | 44.034 | 80.261 | 139 | 6.15 | 1.58 |
| S | 1 | 2.113 | 25.294 | 44.929 | 80.748 | 164 | 7.20 | 1.87 |
| Cl | 1 | 2.474 | 18.711 | 42.010 | 79.198 | 93 | 3.43 | 0.87 |
| Cl | 1 | 2.502 | 18.761 | 41.971 | 79.177 | 92 | 3.39 | 0.86 |
| Cl | 1 | 2.368 | 18.695 | 42.140 | 79.270 | 97 | 3.57 | 0.91 |
| Cl | 1 | 2.454 | 17.804 | 41.749 | 79.066 | 85 | 3.15 | 0.80 |
| Cl | 1 | 2.561 | 18.604 | 41.890 | 79.135 | 89 | 3.30 | 0.84 |
| Cl | 1 | 2.395 | 18.750 | 42.199 | 79.302 | 99 | 3.63 | 0.93 |
| Cl | 1 | 2.469 | 17.717 | 41.680 | 79.029 | 83 | 3.08 | 0.78 |
| Cl | 1 | 2.357 | 18.768 | 42.186 | 79.295 | 98 | 3.62 | 0.92 |
| Ti | 1 | 2.480 | 22.720 | 43.794 | 80.136 | 198 | 3.97 | 1.02 |
| Ti | 1 | 2.336 | 22.035 | 43.621 | 80.050 | 191 | 3.83 | 0.99 |
| Ti | 1 | 2.461 | 24.845 | 44.657 | 80.590 | 233 | 4.65 | 1.20 |
| Ti | 1 | 2.482 | 22.728 | 43.813 | 80.146 | 199 | 3.99 | 1.03 |
| Ti | 1 | 2.436 | 24.858 | 44.678 | 80.602 | 234 | 4.67 | 1.21 |
| Ti | 1 | 2.313 | 21.906 | 43.606 | 80.045 | 191 | 3.82 | 0.99 |
| Ti | 1 | 2.373 | 20.900 | 43.215 | 79.840 | 175 | 3.51 | 0.90 |
| Ti | 1 | 2.329 | 22.404 | 43.798 | 80.144 | 199 | 3.97 | 1.02 |
| V | 1 | 2.451 | 19.937 | 42.658 | 79.540 | 161 | 2.89 | 0.74 |
| V | 1 | 2.412 | 20.382 | 42.834 | 79.632 | 169 | 3.02 | 0.77 |
| Nb | 1 | 2.478 | 20.801 | 43.194 | 79.827 | 338 | 1.82 | 0.47 |
| Nb | 1 | 2.492 | 20.922 | 43.266 | 79.865 | 343 | 1.85 | 0.48 |
| Ta | 1 | 2.487 | 13.378 | 40.875 | 78.627 | 309 | 0.45 | 0.11 |
| Ta | 1 | 2.470 | 13.292 | 40.826 | 78.601 | 302 | 0.44 | 0.11 |

### Ordering F3-28

The phonons are the learned potential's, from a supercell of 2184 atoms and a mesh of 8×6×6 wave vectors. Distances are those of its static structure, with no thermal expansion.

#### Near contacts

Each row is a set of contacts that symmetry makes equal, in the first shell of its two elements. Two elements are listed if their shortest distance is within 1.25 times the larger of their nearest-neighbour distances. A shell ends at the widest gap in their distances that begins within 1.35 times the shortest. σ² is in Å². The last column is the share of the two atoms' separate motion at 300 K that their moving together removes.

| Pair | Length (Å) | In the primitive cell | σ² at 20 K | σ² at 100 K | σ² at 200 K | σ² at 300 K | σ² at 450 K | σ² at 600 K | Correlation |
| --- | --- | --- | --- | --- | --- | --- | --- | --- | --- |
| P–S | 2.099 | 1 | 0.0022 | 0.0023 | 0.0024 | 0.0028 | 0.0036 | 0.0044 | 86% |
| P–S | 2.127 | 1 | 0.0023 | 0.0024 | 0.0026 | 0.0030 | 0.0039 | 0.0048 | 84% |
| P–S | 2.139 | 1 | 0.0024 | 0.0024 | 0.0027 | 0.0031 | 0.0040 | 0.0051 | 86% |
| P–S | 2.169 | 1 | 0.0027 | 0.0027 | 0.0031 | 0.0037 | 0.0049 | 0.0062 | 83% |
| P–S | 2.179 | 1 | 0.0026 | 0.0026 | 0.0029 | 0.0035 | 0.0046 | 0.0058 | 75% |
| P–S | 2.188 | 1 | 0.0026 | 0.0026 | 0.0029 | 0.0035 | 0.0046 | 0.0058 | 78% |
| P–Cl | 2.899 | 1 | 0.0046 | 0.0053 | 0.0077 | 0.0107 | 0.0153 | 0.0201 | 52% |
| P–Cl | 2.900 | 1 | 0.0047 | 0.0056 | 0.0083 | 0.0116 | 0.0167 | 0.0220 | 40% |
| P–Cl | 2.930 | 1 | 0.0045 | 0.0052 | 0.0076 | 0.0105 | 0.0151 | 0.0199 | 53% |
| P–Cl | 2.947 | 1 | 0.0045 | 0.0054 | 0.0080 | 0.0110 | 0.0159 | 0.0209 | 41% |
| P–Cl | 3.008 | 1 | 0.0045 | 0.0052 | 0.0076 | 0.0105 | 0.0152 | 0.0199 | 55% |
| P–Cl | 3.075 | 1 | 0.0047 | 0.0056 | 0.0084 | 0.0116 | 0.0168 | 0.0221 | 53% |
| S–S | 2.029 | 1 | 0.0019 | 0.0019 | 0.0019 | 0.0022 | 0.0026 | 0.0032 | 90% |
| S–S | 2.033 | 1 | 0.0019 | 0.0019 | 0.0020 | 0.0022 | 0.0027 | 0.0033 | 91% |
| S–S | 2.033 | 1 | 0.0019 | 0.0019 | 0.0020 | 0.0022 | 0.0027 | 0.0033 | 91% |
| S–S | 2.037 | 1 | 0.0019 | 0.0019 | 0.0020 | 0.0022 | 0.0028 | 0.0034 | 91% |
| S–S | 2.039 | 1 | 0.0019 | 0.0019 | 0.0020 | 0.0022 | 0.0027 | 0.0033 | 90% |
| S–S | 2.043 | 1 | 0.0019 | 0.0019 | 0.0020 | 0.0023 | 0.0028 | 0.0034 | 89% |
| S–S | 2.046 | 1 | 0.0019 | 0.0019 | 0.0020 | 0.0022 | 0.0028 | 0.0034 | 90% |
| S–S | 2.051 | 1 | 0.0020 | 0.0020 | 0.0021 | 0.0023 | 0.0029 | 0.0035 | 89% |
| Ti–S | 2.328 | 1 | 0.0025 | 0.0026 | 0.0031 | 0.0039 | 0.0053 | 0.0068 | 80% |
| Ti–S | 2.331 | 1 | 0.0025 | 0.0026 | 0.0031 | 0.0039 | 0.0052 | 0.0067 | 80% |
| Ti–S | 2.335 | 1 | 0.0026 | 0.0026 | 0.0031 | 0.0040 | 0.0054 | 0.0069 | 80% |
| Ti–S | 2.341 | 1 | 0.0026 | 0.0026 | 0.0031 | 0.0040 | 0.0054 | 0.0069 | 80% |
| Ti–S | 2.357 | 1 | 0.0026 | 0.0026 | 0.0032 | 0.0040 | 0.0054 | 0.0070 | 79% |
| Ti–S | 2.360 | 1 | 0.0026 | 0.0027 | 0.0032 | 0.0041 | 0.0056 | 0.0071 | 79% |
| Ti–S | 2.362 | 1 | 0.0026 | 0.0026 | 0.0032 | 0.0040 | 0.0054 | 0.0070 | 78% |
| Ti–S | 2.369 | 1 | 0.0026 | 0.0027 | 0.0032 | 0.0041 | 0.0055 | 0.0071 | 78% |
| Ti–S | 2.440 | 1 | 0.0025 | 0.0026 | 0.0031 | 0.0038 | 0.0052 | 0.0067 | 74% |
| Ti–S | 2.450 | 1 | 0.0027 | 0.0028 | 0.0035 | 0.0045 | 0.0062 | 0.0080 | 69% |
| Ti–S | 2.450 | 1 | 0.0028 | 0.0030 | 0.0038 | 0.0050 | 0.0069 | 0.0089 | 64% |
| Ti–S | 2.451 | 1 | 0.0027 | 0.0029 | 0.0035 | 0.0045 | 0.0062 | 0.0080 | 70% |
| Ti–S | 2.452 | 1 | 0.0030 | 0.0031 | 0.0039 | 0.0051 | 0.0071 | 0.0092 | 68% |
| Ti–S | 2.458 | 1 | 0.0030 | 0.0032 | 0.0041 | 0.0053 | 0.0074 | 0.0096 | 70% |
| Ti–S | 2.464 | 1 | 0.0029 | 0.0032 | 0.0041 | 0.0054 | 0.0075 | 0.0097 | 63% |
| Ti–S | 2.464 | 1 | 0.0028 | 0.0029 | 0.0036 | 0.0046 | 0.0063 | 0.0082 | 70% |
| Ti–S | 2.467 | 1 | 0.0028 | 0.0029 | 0.0036 | 0.0046 | 0.0064 | 0.0083 | 72% |
| Ti–S | 2.467 | 1 | 0.0028 | 0.0029 | 0.0036 | 0.0046 | 0.0064 | 0.0083 | 71% |
| Ti–S | 2.471 | 1 | 0.0029 | 0.0031 | 0.0039 | 0.0050 | 0.0070 | 0.0091 | 69% |
| Ti–S | 2.472 | 1 | 0.0029 | 0.0031 | 0.0040 | 0.0052 | 0.0072 | 0.0094 | 67% |
| Ti–S | 2.473 | 1 | 0.0029 | 0.0030 | 0.0037 | 0.0048 | 0.0067 | 0.0086 | 69% |
| Ti–S | 2.473 | 1 | 0.0029 | 0.0030 | 0.0039 | 0.0050 | 0.0070 | 0.0090 | 66% |
| Ti–S | 2.475 | 1 | 0.0029 | 0.0030 | 0.0038 | 0.0049 | 0.0068 | 0.0088 | 70% |
| Ti–S | 2.481 | 1 | 0.0029 | 0.0030 | 0.0038 | 0.0049 | 0.0068 | 0.0088 | 69% |
| Ti–S | 2.485 | 1 | 0.0028 | 0.0030 | 0.0039 | 0.0050 | 0.0070 | 0.0091 | 62% |
| Ti–S | 2.488 | 1 | 0.0031 | 0.0033 | 0.0042 | 0.0056 | 0.0078 | 0.0102 | 66% |
| Ti–S | 2.494 | 1 | 0.0029 | 0.0031 | 0.0039 | 0.0051 | 0.0071 | 0.0092 | 68% |
| Ti–S | 2.500 | 1 | 0.0029 | 0.0031 | 0.0039 | 0.0051 | 0.0071 | 0.0092 | 67% |
| Ti–S | 2.512 | 1 | 0.0028 | 0.0030 | 0.0038 | 0.0049 | 0.0068 | 0.0088 | 68% |
| Ti–S | 2.513 | 1 | 0.0029 | 0.0032 | 0.0041 | 0.0054 | 0.0076 | 0.0099 | 59% |
| Ti–S | 2.515 | 1 | 0.0030 | 0.0033 | 0.0042 | 0.0055 | 0.0078 | 0.0101 | 63% |
| Ti–S | 2.516 | 1 | 0.0031 | 0.0033 | 0.0043 | 0.0056 | 0.0079 | 0.0102 | 65% |
| Ti–S | 2.516 | 1 | 0.0031 | 0.0033 | 0.0043 | 0.0057 | 0.0079 | 0.0103 | 66% |
| Ti–S | 2.525 | 1 | 0.0031 | 0.0033 | 0.0044 | 0.0057 | 0.0081 | 0.0105 | 67% |
| Ti–S | 2.528 | 1 | 0.0032 | 0.0034 | 0.0044 | 0.0058 | 0.0082 | 0.0107 | 66% |
| Ti–S | 2.529 | 1 | 0.0030 | 0.0032 | 0.0041 | 0.0054 | 0.0076 | 0.0098 | 62% |
| Ti–S | 2.536 | 1 | 0.0030 | 0.0032 | 0.0041 | 0.0054 | 0.0075 | 0.0097 | 62% |
| Ti–S | 2.590 | 1 | 0.0030 | 0.0032 | 0.0042 | 0.0055 | 0.0077 | 0.0100 | 62% |
| Ti–S | 2.597 | 1 | 0.0030 | 0.0033 | 0.0043 | 0.0057 | 0.0080 | 0.0104 | 62% |
| Ti–S | 2.614 | 1 | 0.0034 | 0.0037 | 0.0050 | 0.0066 | 0.0094 | 0.0122 | 60% |
| Ti–S | 2.634 | 1 | 0.0033 | 0.0037 | 0.0052 | 0.0069 | 0.0099 | 0.0129 | 58% |
| Ti–S | 2.657 | 1 | 0.0034 | 0.0039 | 0.0056 | 0.0076 | 0.0109 | 0.0142 | 52% |
| V–S | 2.431 | 1 | 0.0029 | 0.0030 | 0.0037 | 0.0048 | 0.0066 | 0.0086 | 74% |
| V–S | 2.440 | 1 | 0.0031 | 0.0033 | 0.0043 | 0.0056 | 0.0079 | 0.0103 | 66% |
| V–S | 2.449 | 1 | 0.0028 | 0.0030 | 0.0037 | 0.0048 | 0.0066 | 0.0086 | 74% |
| V–S | 2.471 | 1 | 0.0028 | 0.0030 | 0.0038 | 0.0050 | 0.0069 | 0.0090 | 63% |
| V–S | 2.481 | 1 | 0.0032 | 0.0035 | 0.0046 | 0.0061 | 0.0086 | 0.0112 | 63% |
| V–S | 2.493 | 1 | 0.0029 | 0.0031 | 0.0041 | 0.0053 | 0.0075 | 0.0097 | 60% |
| V–S | 2.503 | 1 | 0.0031 | 0.0032 | 0.0042 | 0.0055 | 0.0077 | 0.0101 | 71% |
| V–S | 2.506 | 1 | 0.0031 | 0.0033 | 0.0044 | 0.0058 | 0.0081 | 0.0106 | 71% |
| Nb–S | 2.490 | 1 | 0.0021 | 0.0021 | 0.0026 | 0.0032 | 0.0044 | 0.0057 | 76% |
| Nb–S | 2.501 | 1 | 0.0022 | 0.0022 | 0.0027 | 0.0034 | 0.0047 | 0.0060 | 76% |
| Nb–S | 2.502 | 1 | 0.0022 | 0.0023 | 0.0029 | 0.0037 | 0.0050 | 0.0065 | 73% |
| Nb–S | 2.506 | 1 | 0.0022 | 0.0022 | 0.0027 | 0.0035 | 0.0048 | 0.0061 | 76% |
| Nb–S | 2.510 | 1 | 0.0023 | 0.0023 | 0.0029 | 0.0037 | 0.0051 | 0.0067 | 72% |
| Nb–S | 2.529 | 1 | 0.0024 | 0.0025 | 0.0032 | 0.0041 | 0.0058 | 0.0075 | 72% |
| Nb–S | 2.530 | 1 | 0.0024 | 0.0025 | 0.0032 | 0.0041 | 0.0057 | 0.0074 | 71% |
| Nb–S | 2.542 | 1 | 0.0024 | 0.0026 | 0.0033 | 0.0043 | 0.0060 | 0.0078 | 72% |
| Nb–S | 2.543 | 1 | 0.0024 | 0.0026 | 0.0033 | 0.0043 | 0.0060 | 0.0078 | 72% |
| Nb–S | 2.556 | 1 | 0.0023 | 0.0024 | 0.0030 | 0.0039 | 0.0055 | 0.0071 | 72% |
| Nb–S | 2.574 | 1 | 0.0025 | 0.0026 | 0.0034 | 0.0045 | 0.0063 | 0.0082 | 69% |
| Nb–S | 2.576 | 1 | 0.0026 | 0.0027 | 0.0035 | 0.0047 | 0.0066 | 0.0086 | 69% |
| Nb–S | 2.592 | 1 | 0.0023 | 0.0024 | 0.0031 | 0.0040 | 0.0056 | 0.0072 | 70% |
| Nb–S | 2.600 | 1 | 0.0023 | 0.0025 | 0.0032 | 0.0041 | 0.0058 | 0.0075 | 70% |
| Nb–S | 2.616 | 1 | 0.0026 | 0.0027 | 0.0036 | 0.0047 | 0.0066 | 0.0086 | 67% |
| Nb–S | 2.617 | 1 | 0.0027 | 0.0029 | 0.0038 | 0.0050 | 0.0071 | 0.0093 | 67% |
| Ta–S | 2.476 | 1 | 0.0020 | 0.0021 | 0.0027 | 0.0034 | 0.0048 | 0.0062 | 75% |
| Ta–S | 2.477 | 1 | 0.0019 | 0.0019 | 0.0024 | 0.0030 | 0.0041 | 0.0053 | 77% |
| Ta–S | 2.481 | 1 | 0.0020 | 0.0021 | 0.0027 | 0.0034 | 0.0048 | 0.0062 | 75% |
| Ta–S | 2.486 | 1 | 0.0019 | 0.0020 | 0.0025 | 0.0032 | 0.0043 | 0.0056 | 77% |
| Ta–S | 2.493 | 1 | 0.0020 | 0.0021 | 0.0026 | 0.0033 | 0.0046 | 0.0059 | 76% |
| Ta–S | 2.504 | 1 | 0.0022 | 0.0023 | 0.0030 | 0.0039 | 0.0054 | 0.0070 | 75% |
| Ta–S | 2.509 | 1 | 0.0022 | 0.0023 | 0.0029 | 0.0038 | 0.0054 | 0.0070 | 74% |
| Ta–S | 2.510 | 1 | 0.0022 | 0.0023 | 0.0030 | 0.0039 | 0.0055 | 0.0072 | 74% |
| Ta–S | 2.510 | 1 | 0.0022 | 0.0023 | 0.0030 | 0.0039 | 0.0055 | 0.0071 | 73% |
| Ta–S | 2.528 | 1 | 0.0021 | 0.0022 | 0.0027 | 0.0035 | 0.0049 | 0.0063 | 73% |
| Ta–S | 2.566 | 1 | 0.0024 | 0.0025 | 0.0034 | 0.0045 | 0.0064 | 0.0084 | 69% |
| Ta–S | 2.567 | 1 | 0.0023 | 0.0025 | 0.0033 | 0.0043 | 0.0061 | 0.0080 | 69% |
| Ta–S | 2.583 | 1 | 0.0020 | 0.0022 | 0.0029 | 0.0038 | 0.0053 | 0.0069 | 72% |
| Ta–S | 2.598 | 1 | 0.0024 | 0.0025 | 0.0034 | 0.0045 | 0.0063 | 0.0082 | 70% |
| Ta–S | 2.604 | 1 | 0.0021 | 0.0024 | 0.0031 | 0.0041 | 0.0058 | 0.0076 | 69% |
| Ta–S | 2.624 | 1 | 0.0026 | 0.0028 | 0.0038 | 0.0052 | 0.0073 | 0.0096 | 66% |
| Ti–Cl | 2.353 | 1 | 0.0026 | 0.0027 | 0.0032 | 0.0041 | 0.0057 | 0.0073 | 76% |
| Ti–Cl | 2.365 | 1 | 0.0027 | 0.0028 | 0.0034 | 0.0044 | 0.0061 | 0.0079 | 75% |
| Ti–Cl | 2.375 | 1 | 0.0028 | 0.0029 | 0.0036 | 0.0046 | 0.0064 | 0.0083 | 74% |
| Ti–Cl | 2.469 | 1 | 0.0031 | 0.0034 | 0.0045 | 0.0060 | 0.0084 | 0.0110 | 68% |
| Ti–Cl | 2.472 | 1 | 0.0032 | 0.0035 | 0.0046 | 0.0062 | 0.0087 | 0.0114 | 67% |
| Ti–Cl | 2.480 | 1 | 0.0033 | 0.0035 | 0.0048 | 0.0064 | 0.0090 | 0.0118 | 66% |
| Ti–Cl | 2.500 | 1 | 0.0034 | 0.0038 | 0.0052 | 0.0070 | 0.0100 | 0.0131 | 63% |
| Ti–Cl | 2.541 | 1 | 0.0033 | 0.0037 | 0.0050 | 0.0068 | 0.0096 | 0.0126 | 62% |
| Ti–Cl | 2.564 | 1 | 0.0035 | 0.0039 | 0.0054 | 0.0073 | 0.0104 | 0.0137 | 60% |
| Ti–Cl | 2.573 | 1 | 0.0035 | 0.0039 | 0.0055 | 0.0075 | 0.0107 | 0.0141 | 58% |
| Ti–Cl | 2.583 | 1 | 0.0036 | 0.0041 | 0.0059 | 0.0080 | 0.0115 | 0.0151 | 57% |
| Ti–Cl | 2.596 | 1 | 0.0037 | 0.0041 | 0.0058 | 0.0079 | 0.0113 | 0.0148 | 55% |
| Ti–Cl | 2.632 | 1 | 0.0038 | 0.0044 | 0.0063 | 0.0087 | 0.0124 | 0.0163 | 50% |
| Ti–Cl | 2.668 | 1 | 0.0042 | 0.0049 | 0.0073 | 0.0102 | 0.0148 | 0.0195 | 44% |
| V–Cl | 2.432 | 1 | 0.0029 | 0.0031 | 0.0040 | 0.0052 | 0.0074 | 0.0096 | 73% |
| V–Cl | 2.454 | 1 | 0.0030 | 0.0032 | 0.0043 | 0.0057 | 0.0080 | 0.0104 | 72% |
| V–Cl | 2.462 | 1 | 0.0031 | 0.0034 | 0.0045 | 0.0060 | 0.0084 | 0.0110 | 70% |
| V–Cl | 2.475 | 1 | 0.0032 | 0.0035 | 0.0047 | 0.0063 | 0.0089 | 0.0116 | 69% |

Where a shell is narrow, a measurement sees its thermal σ² and the static variance of its lengths added together. By kind, and split at any gap of over 0.2 Å, these are:

| Pair | Contacts in the primitive cell | Mean length (Å) | Static variance (Å²) | Thermal σ² at 20 K (Å²) | At 300 K | Range of lengths (Å) | Range of σ² at 300 K |
| --- | --- | --- | --- | --- | --- | --- | --- |
| P–S | 6 | 2.150 | 0.0010 | 0.0025 | 0.0033 | 2.099 to 2.188 | 0.0028 to 0.0037 |
| P–Cl | 6 | 2.960 | 0.0040 | 0.0046 | 0.0110 | 2.899 to 3.075 | 0.0105 to 0.0116 |
| S–S | 8 | 2.039 | 0.0000 | 0.0019 | 0.0022 | 2.029 to 2.051 | 0.0022 to 0.0023 |
| Ti–S | 42 | 2.475 | 0.0062 | 0.0029 | 0.0050 | 2.328 to 2.657 | 0.0038 to 0.0076 |
| V–S | 8 | 2.472 | 0.0007 | 0.0030 | 0.0054 | 2.431 to 2.506 | 0.0048 to 0.0061 |
| Nb–S | 16 | 2.549 | 0.0017 | 0.0024 | 0.0041 | 2.490 to 2.617 | 0.0032 to 0.0050 |
| Ta–S | 16 | 2.532 | 0.0024 | 0.0021 | 0.0039 | 2.476 to 2.624 | 0.0030 to 0.0052 |
| Ti–Cl | 14 | 2.512 | 0.0092 | 0.0033 | 0.0068 | 2.353 to 2.668 | 0.0041 to 0.0102 |
| V–Cl | 4 | 2.456 | 0.0002 | 0.0031 | 0.0058 | 2.432 to 2.475 | 0.0052 to 0.0063 |

#### Pair distribution

Every pair within 13.5 Å adds a Gaussian of variance σ² at its distance. With ρᵢⱼ(r) the pairs of two elements per Å and per atom, each counted from both of its atoms, ρ the atoms per Å³ and w an element's weight, G(r) = Σ wᵢ·wⱼ·ρᵢⱼ(r)/(⟨w⟩²·r) − 4πr·ρ. Here ρ = 1/19.574. For X-rays w is taken as the atomic number, and for neutrons it is the natural element's scattering length in pymatgen's table. That length is negative for Ti and V, whose pairs with the other elements give negative peaks. At 300 K, in 1/Å²:

| r (Å) | X-rays | neutrons |
| --- | --- | --- |
| 1.20 | −0.77 | −0.77 |
| 1.30 | −0.83 | −0.83 |
| 1.40 | −0.90 | −0.90 |
| 1.50 | −0.96 | −0.96 |
| 1.60 | −1.03 | −1.03 |
| 1.70 | −1.09 | −1.09 |
| 1.80 | −1.16 | −1.16 |
| 1.90 | −1.21 | −1.21 |
| 2.00 | −0.72 | −0.53 |
| 2.10 | −0.75 | −0.25 |
| 2.20 | −1.08 | −0.88 |
| 2.30 | −0.55 | −2.77 |
| 2.40 | 2.15 | −4.03 |
| 2.50 | 6.56 | −1.58 |
| 2.60 | 3.21 | −1.14 |
| 2.70 | −0.66 | −1.91 |
| 2.80 | −1.62 | −1.39 |
| 2.90 | −1.57 | −0.60 |
| 3.00 | −1.10 | 0.03 |
| 3.10 | −0.39 | 0.94 |
| 3.20 | 0.23 | 2.78 |
| 3.30 | 0.97 | 4.68 |
| 3.40 | 1.57 | 5.37 |
| 3.50 | 0.96 | 4.25 |
| 3.60 | −0.31 | 2.16 |
| 3.70 | −0.77 | 0.55 |
| 3.80 | −0.60 | −0.27 |
| 3.90 | −0.47 | −0.66 |
| 4.00 | 0.11 | −0.94 |
| 4.10 | 0.01 | −1.71 |
| 4.20 | −0.48 | −2.27 |
| 4.30 | −0.27 | −2.30 |
| 4.40 | −0.42 | −2.16 |
| 4.50 | −0.47 | −1.17 |
| 4.60 | −0.31 | −0.22 |
| 4.70 | −0.25 | 0.12 |
| 4.80 | 0.00 | 1.10 |
| 4.90 | −0.23 | 1.59 |
| 5.00 | −1.02 | 0.22 |
| 5.10 | −1.37 | −1.52 |
| 5.20 | −0.96 | −2.27 |
| 5.30 | −0.32 | −2.24 |
| 5.40 | 0.27 | −1.94 |
| 5.50 | 0.82 | −1.09 |
| 5.60 | 1.06 | −0.27 |
| 5.70 | 0.72 | 0.28 |
| 5.80 | 0.38 | 1.46 |
| 5.90 | 0.39 | 2.52 |
| 6.00 | 0.29 | 2.41 |
| 6.10 | 0.06 | 1.75 |
| 6.20 | 0.21 | 1.10 |
| 6.30 | 0.55 | 0.58 |
| 6.40 | 0.48 | 0.48 |
| 6.50 | 0.11 | 0.43 |
| 6.60 | −0.02 | 0.35 |
| 6.70 | −0.06 | 0.43 |
| 6.80 | −0.21 | 0.42 |
| 6.90 | −0.42 | −0.13 |
| 7.00 | −0.22 | −0.79 |
| 7.10 | 0.38 | −0.89 |
| 7.20 | 0.58 | −0.85 |
| 7.30 | 0.03 | −1.26 |
| 7.40 | −0.65 | −1.31 |
| 7.50 | −0.89 | −0.34 |
| 7.60 | −0.71 | 0.68 |
| 7.70 | −0.71 | 0.82 |
| 7.80 | −1.17 | 0.11 |
| 7.90 | −1.57 | −0.70 |
| 8.00 | −1.59 | −1.29 |

#### Kinetic energies and isotopes

An atom's kinetic energy K is half of its share of every mode's energy, and its mean force constant is its mass times its mean square angular frequency. K exceeds the classical 3kT/2 by an amount that, when hot, goes as the force constant over the mass, so among one element's sites the stiffest draws the heavy isotopes most. Modes too soft to count elsewhere are given their classical energy here. For a nominal isotope one unit heavier than the element's mean mass m, whether or not it has one, ln β = (K/kT − 3/2)/(m + 1), to first order in the mass. For the first site below at 300 K that is (46.627/25.852 − 1.5)/(30.97 + 1) = 9.50×10⁻³. Between two phases at equilibrium the difference of their 1000 ln β is the vibrational part of the fractionation, per thousand. In the heaviest elements the nucleus's size matters more.

| Element | Atoms | Nearest neighbour (Å) | K at 20 K (meV) | K at 300 K | K at 600 K | Force constant (N/m) | 1000 ln β at 300 K | At 600 K |
| --- | --- | --- | --- | --- | --- | --- | --- | --- |
| P | 1 | 2.139 | 28.555 | 46.627 | 81.655 | 204 | 9.50 | 2.48 |
| P | 1 | 2.099 | 29.921 | 47.489 | 82.134 | 229 | 10.54 | 2.77 |
| S | 1 | 2.033 | 25.005 | 45.392 | 81.042 | 181 | 7.74 | 2.04 |
| S | 1 | 2.029 | 24.824 | 45.339 | 81.020 | 180 | 7.68 | 2.03 |
| S | 1 | 2.450 | 27.578 | 45.504 | 81.022 | 178 | 7.87 | 2.03 |
| S | 1 | 2.179 | 27.472 | 45.604 | 81.086 | 182 | 7.99 | 2.06 |
| S | 1 | 2.033 | 25.371 | 45.509 | 81.103 | 184 | 7.88 | 2.07 |
| S | 1 | 2.029 | 25.015 | 45.344 | 81.019 | 180 | 7.68 | 2.03 |
| S | 1 | 2.357 | 24.564 | 44.395 | 80.448 | 148 | 6.57 | 1.69 |
| S | 1 | 2.051 | 24.910 | 45.207 | 80.934 | 175 | 7.52 | 1.98 |
| S | 1 | 2.043 | 24.165 | 45.016 | 80.843 | 170 | 7.30 | 1.92 |
| S | 1 | 2.476 | 28.358 | 45.819 | 81.187 | 187 | 8.24 | 2.12 |
| S | 1 | 2.471 | 26.824 | 45.164 | 80.844 | 169 | 7.47 | 1.92 |
| S | 1 | 2.051 | 25.206 | 45.286 | 80.973 | 177 | 7.61 | 2.00 |
| S | 1 | 2.043 | 24.215 | 44.987 | 80.825 | 169 | 7.27 | 1.91 |
| S | 1 | 2.328 | 23.820 | 44.194 | 80.348 | 143 | 6.34 | 1.63 |
| S | 1 | 2.139 | 24.901 | 44.686 | 80.611 | 157 | 6.91 | 1.79 |
| S | 1 | 2.169 | 23.884 | 44.207 | 80.354 | 144 | 6.35 | 1.64 |
| S | 1 | 2.046 | 24.882 | 45.258 | 80.967 | 177 | 7.58 | 2.00 |
| S | 1 | 2.039 | 25.054 | 45.336 | 81.012 | 179 | 7.67 | 2.02 |
| S | 1 | 2.481 | 28.603 | 45.925 | 81.243 | 189 | 8.36 | 2.16 |
| S | 1 | 2.188 | 28.291 | 46.009 | 81.300 | 193 | 8.46 | 2.19 |
| S | 1 | 2.046 | 25.207 | 45.365 | 81.023 | 180 | 7.71 | 2.03 |
| S | 1 | 2.039 | 25.324 | 45.374 | 81.029 | 180 | 7.72 | 2.03 |
| S | 1 | 2.362 | 24.451 | 44.304 | 80.399 | 146 | 6.47 | 1.66 |
| S | 1 | 2.127 | 25.192 | 44.800 | 80.674 | 160 | 7.05 | 1.82 |
| S | 1 | 2.033 | 24.970 | 45.377 | 81.034 | 180 | 7.72 | 2.03 |
| S | 1 | 2.037 | 26.789 | 46.063 | 81.387 | 198 | 8.52 | 2.24 |
| S | 1 | 2.450 | 27.943 | 45.687 | 81.120 | 183 | 8.08 | 2.09 |
| S | 1 | 2.477 | 29.921 | 46.563 | 81.582 | 207 | 9.11 | 2.36 |
| S | 1 | 2.033 | 25.489 | 45.561 | 81.130 | 185 | 7.94 | 2.09 |
| S | 1 | 2.037 | 27.135 | 46.170 | 81.440 | 201 | 8.65 | 2.27 |
| S | 1 | 2.331 | 24.015 | 44.276 | 80.391 | 146 | 6.43 | 1.66 |
| S | 1 | 2.099 | 24.383 | 44.631 | 80.598 | 157 | 6.85 | 1.78 |
| Cl | 1 | 2.454 | 17.621 | 41.658 | 79.018 | 83 | 3.06 | 0.78 |
| Cl | 1 | 2.541 | 18.449 | 41.856 | 79.118 | 88 | 3.27 | 0.83 |
| Cl | 1 | 2.375 | 18.561 | 42.064 | 79.229 | 95 | 3.49 | 0.89 |
| Cl | 1 | 2.469 | 17.598 | 41.646 | 79.012 | 82 | 3.04 | 0.77 |
| Cl | 1 | 2.564 | 18.733 | 41.933 | 79.157 | 90 | 3.35 | 0.85 |
| Cl | 1 | 2.353 | 18.665 | 42.192 | 79.299 | 99 | 3.62 | 0.92 |
| Cl | 1 | 2.472 | 17.941 | 41.760 | 79.070 | 86 | 3.17 | 0.80 |
| Cl | 1 | 2.365 | 18.740 | 42.146 | 79.273 | 97 | 3.57 | 0.91 |
| Ti | 1 | 2.450 | 23.034 | 43.931 | 80.209 | 203 | 4.08 | 1.05 |
| Ti | 1 | 2.458 | 24.005 | 44.298 | 80.400 | 218 | 4.37 | 1.13 |
| Ti | 1 | 2.335 | 21.582 | 43.488 | 79.982 | 186 | 3.73 | 0.96 |
| Ti | 1 | 2.341 | 21.796 | 43.511 | 79.993 | 187 | 3.75 | 0.96 |
| Ti | 1 | 2.451 | 23.087 | 43.957 | 80.223 | 204 | 4.10 | 1.06 |
| Ti | 1 | 2.331 | 22.225 | 43.716 | 80.101 | 195 | 3.91 | 1.01 |
| Ti | 1 | 2.440 | 24.697 | 44.615 | 80.569 | 231 | 4.62 | 1.19 |
| Ti | 1 | 2.328 | 22.025 | 43.672 | 80.079 | 194 | 3.87 | 1.00 |
| V | 1 | 2.454 | 19.677 | 42.551 | 79.484 | 157 | 2.81 | 0.72 |
| V | 1 | 2.431 | 20.603 | 42.947 | 79.693 | 174 | 3.10 | 0.80 |
| Nb | 1 | 2.502 | 19.441 | 42.722 | 79.581 | 301 | 1.62 | 0.42 |
| Nb | 1 | 2.490 | 20.478 | 43.121 | 79.790 | 332 | 1.79 | 0.46 |
| Ta | 1 | 2.477 | 14.049 | 41.043 | 78.712 | 334 | 0.48 | 0.12 |
| Ta | 1 | 2.476 | 13.226 | 40.842 | 78.610 | 305 | 0.44 | 0.11 |

### Limits

The motion is harmonic, so the peaks are symmetric. These values have no error bar of their own. The potential has no spins, so magnetic order, its heat capacity and its coupling to the lattice are left out. No separate long-range electric term is added to the phonons, so the splitting of longitudinal from transverse optical modes is missing at Γ and rough near it.

